# Simulated properties of K7Na7Tl7Ag7Hg8O18, polymorph F1-12

The nominal charges in K7Na7Tl7Ag7Hg8O18 are K +1, Na +1, Tl +1, Ag +1, Hg +1 and O -2. A structure search gave the polymorphs and their orderings their names. “The learned potential” is the interatomic potential of that search. Our DFT code, like VASP, is a plane-wave DFT code. These logs supplement a report on the compound, whose other calculations supply the inputs that aren't derived here.

F1-12, an ordered state, as relaxed in r²SCAN+rVV10 with no U, in fractional coordinates:
P1; a 8.760, b 10.760, c 11.766, α 69.6, β 81.6, γ 83.3
K 0.293 0.717 0.339
K 0.199 0.556 0.152
K 0.338 0.138 0.649
K 0.289 0.125 0.021
K 0.738 0.173 0.485
K 0.579 0.859 0.141
K 0.063 0.040 0.343
Na 0.764 0.077 0.156
Na 0.946 0.133 0.897
Na 0.194 0.280 0.382
Na 0.734 0.945 0.874
Na 0.892 0.712 0.025
Na 0.173 0.682 0.832
Na 0.282 0.444 0.619
Tl 0.447 0.293 0.155
Tl 0.959 0.306 0.619
Tl 0.483 0.419 0.380
Tl 0.946 0.352 0.150
Tl 0.391 0.840 0.910
Tl 0.488 0.006 0.380
Tl 0.586 0.243 0.791
Ag 0.575 0.526 0.076
Ag 0.522 0.522 0.773
Ag 0.407 0.782 0.558
Ag 0.845 0.539 0.668
Ag 0.718 0.367 0.930
Ag 0.976 0.552 0.432
Ag 0.635 0.536 0.521
Hg 0.056 0.884 0.095
Hg 0.762 0.520 0.274
Hg 0.001 0.972 0.673
Hg 0.764 0.647 0.840
Hg 0.628 0.880 0.658
Hg 0.760 0.774 0.441
Hg 0.067 0.730 0.579
Hg 0.079 0.407 0.864
O 0.280 0.841 0.119
O 0.132 0.280 0.766
O 0.637 0.727 0.987
O 0.527 0.344 0.584
O 0.905 0.243 0.031
O 0.485 0.044 0.858
O 0.039 0.523 0.975
O 0.060 0.139 0.535
O 0.458 0.217 0.377
O 0.942 0.652 0.231
O 0.764 0.988 0.365
O 0.948 0.809 0.813
O 0.191 0.266 0.194
O 0.314 0.612 0.689
O 0.499 0.083 0.179
O 0.240 0.472 0.410
O 0.849 0.939 0.041
O 0.816 0.145 0.738
K has 2 to 5 O at 2.48–3.07 Å (uncounted ones from 3.11); Na has 3 to 5 O at 2.20–2.50 Å; Tl has 3 O at 2.15–2.51 Å; Ag has 0 to 2 O at 2.09–2.38 Å; Hg has 0 to 2 O at 1.97–2.64 Å (uncounted ones from 2.57); Tl–Ag contacts of 2.68 Å; Ag–Ag contacts of 2.69–2.71 Å.
By those neighbours, the K polyhedra share corners and edges with one another and form a three-dimensional network; the Na polyhedra share corners, edges and faces with one another and form chains; the Tl polyhedra share corners and edges with one another and form isolated groups; the Ag polyhedra share corners with one another and form isolated groups; the Hg polyhedra share corners with one another and form isolated groups. All the bonds between cations and anions together form isolated groups and a three-dimensional network.

A calculation below may use another cell or other axes, or relax the structure again.

## Charges and bonding of K7Na7Tl7Ag7Hg8O18 in polymorph F1-12

It is one ordered structure, in space group P1.

Bader's analysis divides space at the surfaces across which the electron density has no gradient, so that each nucleus has a basin. The basins were found in the density of all electrons, rebuilt from the projector-augmented waves, with the weights of Yu and Trinkle in critic2. The smooth valence density was then added up in them, since a grid can't resolve the cusps at the nuclei.

The cell has 54 atoms, and these vectors in Å, which fix the axes x, y and z and all fractional coordinates: a₁ = (8.7604, -0.0063, -0.0066); a₂ = (1.2713, 10.6848, 0.0393); a₃ = (1.7286, 3.8878, 10.9698). The density is that of r²SCAN+rVV10 in VASP at 600 eV, on a 2×2×2 mesh of k-points, and is tabulated on a grid of 150×180×200 points.

```
       N       E                     dE             d eps       ncg     rms          rms(c)
DAV:   1    -0.111743793012E+04   -0.11174E+04   -0.11537E+01  7640   0.171E+01    0.470E+00
DAV:   2    -0.111725062588E+04    0.18730E+00   -0.12534E+00  9552   0.710E+00    0.232E+00
DAV:   3    -0.111724454432E+04    0.60816E-02   -0.19869E-01  9832   0.235E+00    0.138E+00
DAV:   4    -0.111724044568E+04    0.40986E-02   -0.33417E-02  9304   0.868E-01    0.514E-01
DAV:   5    -0.111723957345E+04    0.87223E-03   -0.66499E-03  9944   0.402E-01    0.233E-01
DAV:   6    -0.111723954142E+04    0.32031E-04   -0.10585E-03  9064   0.180E-01    0.165E-01
DAV:   7    -0.111723936042E+04    0.18100E-03   -0.33937E-04  8392   0.732E-02    0.498E-02
DAV:   8    -0.111723934877E+04    0.11654E-04   -0.58148E-05  5296   0.505E-02
   1 F= -.11172393E+04 E0= -.11172393E+04  d E =-.118948E-63
```

This is critic2's table, with the atoms in order of atomic number. Volumes are in bohr³, each of 0.14818 Å³. The last column has the valence electrons in each basin, and the columns cp, ncp and mult, which label the sites, aren't used. Nor are Pop and Lap, the sums of the whole density and its Laplacian, which the cusps spoil.

```
* Integrated atomic properties
# Integrable properties 1 to 4
# Id   cp   ncp   Name  Z   mult     Volume            Pop             Lap          electrons
  1    1    1      O    8   --   1.12899314E+02  9.15096517E+00  1.02775398E+00  7.13721565E+00
  2    2    2      O    8   --   1.17159856E+02  9.15402813E+00 -1.55351268E+00  7.15287700E+00
  3    3    3      O    8   --   9.52851560E+01  9.13851508E+00  6.38065537E-01  7.15427956E+00
  4    4    4      O    8   --   1.00878028E+02  9.22667361E+00 -1.49401927E-01  7.19464794E+00
  5    5    5      O    8   --   1.08151353E+02  9.22424380E+00  5.70227102E-01  7.20140985E+00
  6    6    6      O    8   --   1.16806267E+02  9.22368688E+00  2.47020169E+00  7.23671047E+00
  7    7    7      O    8   --   1.08803441E+02  9.19827023E+00 -3.60769161E+00  7.13766580E+00
  8    8    8      O    8   --   1.11378181E+02  9.22088166E+00  5.50453267E-01  7.13436246E+00
  9    9    9      O    8   --   1.05904048E+02  9.20518818E+00  2.71900913E+01  7.21372226E+00
  10   10   10     O    8   --   1.03857454E+02  9.08725589E+00 -2.38582177E-01  7.10528927E+00
  11   11   11     O    8   --   1.20721148E+02  9.18157109E+00  1.61572853E+00  7.18893169E+00
  12   12   12     O    8   --   1.02360158E+02  9.09813913E+00  1.15547054E-01  7.10447863E+00
  13   13   13     O    8   --   1.16912569E+02  9.24302386E+00 -1.18132594E+00  7.24762207E+00
  14   14   14     O    8   --   1.00199392E+02  9.19580697E+00 -3.39021420E-01  7.14663471E+00
  15   15   15     O    8   --   1.13124216E+02  9.23807396E+00  1.20276093E-01  7.19033864E+00
  16   16   16     O    8   --   1.10191045E+02  9.37131613E+00 -7.91127229E-01  7.23970140E+00
  17   17   17     O    8   --   1.14108890E+02  9.17671349E+00 -1.07624474E+00  7.17589798E+00
  18   18   18     O    8   --   1.00462722E+02  9.18792716E+00  7.85875567E-01  7.20235033E+00
  19   19   19     Na   11  --   5.89607597E+01  1.01645376E+01  1.76788000E-02  6.15516160E+00
  20   20   20     Na   11  --   5.88389597E+01  1.01724724E+01  1.31946780E-01  6.15591750E+00
  21   21   21     Na   11  --   5.71399767E+01  1.01011178E+01  6.51023467E-01  6.15896976E+00
  22   22   22     Na   11  --   5.29162346E+01  1.03346340E+01 -1.25725535E+00  6.15113428E+00
  23   23   23     Na   11  --   5.44965741E+01  1.02135444E+01  8.06090612E-01  6.15127835E+00
  24   24   24     Na   11  --   6.09529591E+01  1.01807813E+01  5.82210634E-01  6.16279687E+00
  25   25   25     Na   11  --   5.73612430E+01  1.01672182E+01 -8.31461449E-02  6.15162963E+00
  26   26   26     K    19  --   1.36185725E+02  1.96120580E+01  1.61307149E+00  8.21916870E+00
  27   27   27     K    19  --   1.29289556E+02  1.84316769E+01 -9.79184556E-02  8.20424642E+00
  28   28   28     K    19  --   1.35329255E+02  1.81733016E+01 -1.00695565E-02  8.17855727E+00
  29   29   29     K    19  --   1.35423067E+02  1.77089930E+01 -8.78944024E-02  8.18016670E+00
  30   30   30     K    19  --   1.30683295E+02  1.83088321E+01 -2.10981178E+00  8.18684482E+00
  31   31   31     K    19  --   1.31561443E+02  1.79794841E+01 -1.50609656E+00  8.17778299E+00
  32   32   32     K    19  --   1.47457749E+02  1.77583071E+01  4.75881537E+00  8.18155287E+00
  33   33   33     Ag   47  --   1.55615683E+02  4.54866947E+01  4.92158487E-01  1.88004104E+01
  34   34   34     Ag   47  --   1.54308221E+02  4.57034032E+01  2.40787497E+00  1.87471964E+01
  35   35   35     Ag   47  --   1.59339718E+02  4.53772665E+01 -4.45807656E+00  1.88084158E+01
  36   36   36     Ag   47  --   1.25214740E+02  4.58075065E+01 -2.29258976E+00  1.88897917E+01
  37   37   37     Ag   47  --   1.38445082E+02  4.83793756E+01 -2.33862575E-01  1.87732408E+01
  38   38   38     Ag   47  --   1.32483990E+02  4.50209526E+01 -1.35234701E+00  1.86544961E+01
  39   39   39     Ag   47  --   1.37055645E+02  4.52254723E+01  3.78159851E-01  1.87986092E+01
  40   40   40     Hg   80  --   1.88572727E+02  7.87060902E+01 -6.16357800E-01  1.93055128E+01
  41   41   41     Hg   80  --   1.76903541E+02  7.54390013E+01 -1.92072517E-01  1.98101458E+01
  42   42   42     Hg   80  --   1.74299383E+02  7.76765879E+01  1.83614471E+00  1.92500710E+01
  43   43   43     Hg   80  --   1.40833340E+02  7.52329041E+01 -5.41728199E-02  1.96513964E+01
  44   44   44     Hg   80  --   2.00613790E+02  7.68956304E+01 -1.21473590E-02  2.00694816E+01
  45   45   45     Hg   80  --   1.71886625E+02  7.81991884E+01 -5.78845614E-01  1.97652512E+01
  46   46   46     Hg   80  --   1.97702495E+02  8.11355818E+01  2.02749148E+00  2.00368209E+01
  47   47   47     Hg   80  --   1.56803277E+02  7.93236500E+01  5.04300771E+00  1.92459540E+01
  48   48   48     Tl   81  --   1.66747198E+02  8.22106753E+01  5.84330302E-01  1.42248751E+01
  49   49   49     Tl   81  --   1.52848006E+02  8.91488142E+01  5.75388279E-03  1.42151497E+01
  50   50   50     Tl   81  --   1.46733217E+02  7.53633566E+01  2.02889930E+00  1.41428330E+01
  51   51   51     Tl   81  --   1.81004583E+02  7.95891287E+01 -9.50138759E-01  1.42807377E+01
  52   52   52     Tl   81  --   2.14316531E+02  7.85762996E+01  1.90936273E+00  1.44655996E+01
  53   53   53     Tl   81  --   1.73070709E+02  1.01004154E+02 -3.49202507E+01  1.42530002E+01
  54   54   54     Tl   81  --   1.70779867E+02  8.14418301E+01 -6.08279277E-01  1.42316683E+01
------------------------------------------------------------------------------------------------
  Sum                            6.92137840E+03  1.89577280E+03  2.06640260E-11  6.18000001E+02
```

critic2 took 18.6 s, reading the grids included, with 16 threads (AMD EPYC).

The basins hold 618.000 of the cell's 618 valence electrons, and fill 1025.64 of its 1025.64 Å³. An atom's charge is the valence count that the calculation gives it, less the electrons N in its basin. Its radius is that of a sphere of the basin's volume.

| Site | Atoms | Fractional position | Valence | N | Charge (e) | Volume (Å³) | Radius (Å) |
| --- | --- | --- | --- | --- | --- | --- | --- |
| K1 | 1 | 0.293 0.717 0.339 | 9 | 8.219 | +0.781 | 20.18 | 1.69 |
| K2 | 1 | 0.199 0.556 0.152 | 9 | 8.204 | +0.796 | 19.16 | 1.66 |
| K3 | 1 | 0.338 0.138 0.649 | 9 | 8.179 | +0.821 | 20.05 | 1.69 |
| K4 | 1 | 0.289 0.125 0.021 | 9 | 8.180 | +0.820 | 20.07 | 1.69 |
| K5 | 1 | 0.738 0.173 0.485 | 9 | 8.187 | +0.813 | 19.37 | 1.67 |
| K6 | 1 | 0.579 0.859 0.141 | 9 | 8.178 | +0.822 | 19.50 | 1.67 |
| K7 | 1 | 0.063 0.040 0.343 | 9 | 8.182 | +0.818 | 21.85 | 1.73 |
| Na1 | 1 | 0.764 0.077 0.156 | 7 | 6.155 | +0.845 | 8.74 | 1.28 |
| Na2 | 1 | 0.946 0.133 0.897 | 7 | 6.156 | +0.844 | 8.72 | 1.28 |
| Na3 | 1 | 0.194 0.280 0.382 | 7 | 6.159 | +0.841 | 8.47 | 1.26 |
| Na4 | 1 | 0.734 0.945 0.874 | 7 | 6.151 | +0.849 | 7.84 | 1.23 |
| Na5 | 1 | 0.892 0.712 0.025 | 7 | 6.151 | +0.849 | 8.08 | 1.24 |
| Na6 | 1 | 0.173 0.682 0.832 | 7 | 6.163 | +0.837 | 9.03 | 1.29 |
| Na7 | 1 | 0.282 0.444 0.619 | 7 | 6.152 | +0.848 | 8.50 | 1.27 |
| Tl1 | 1 | 0.447 0.293 0.155 | 15 | 14.225 | +0.775 | 24.71 | 1.81 |
| Tl2 | 1 | 0.959 0.306 0.619 | 15 | 14.215 | +0.785 | 22.65 | 1.76 |
| Tl3 | 1 | 0.483 0.419 0.380 | 15 | 14.143 | +0.857 | 21.74 | 1.73 |
| Tl4 | 1 | 0.946 0.352 0.150 | 15 | 14.281 | +0.719 | 26.82 | 1.86 |
| Tl5 | 1 | 0.391 0.840 0.910 | 15 | 14.466 | +0.534 | 31.76 | 1.96 |
| Tl6 | 1 | 0.488 0.006 0.380 | 15 | 14.253 | +0.747 | 25.65 | 1.83 |
| Tl7 | 1 | 0.586 0.243 0.791 | 15 | 14.232 | +0.768 | 25.31 | 1.82 |
| Ag1 | 1 | 0.575 0.526 0.076 | 19 | 18.800 | +0.200 | 23.06 | 1.77 |
| Ag2 | 1 | 0.522 0.522 0.773 | 19 | 18.747 | +0.253 | 22.87 | 1.76 |
| Ag3 | 1 | 0.407 0.782 0.558 | 19 | 18.808 | +0.192 | 23.61 | 1.78 |
| Ag4 | 1 | 0.845 0.539 0.668 | 19 | 18.890 | +0.110 | 18.55 | 1.64 |
| Ag5 | 1 | 0.718 0.367 0.930 | 19 | 18.773 | +0.227 | 20.52 | 1.70 |
| Ag6 | 1 | 0.976 0.552 0.432 | 19 | 18.654 | +0.346 | 19.63 | 1.67 |
| Ag7 | 1 | 0.635 0.536 0.521 | 19 | 18.799 | +0.201 | 20.31 | 1.69 |
| Hg1 | 1 | 0.056 0.884 0.095 | 20 | 19.305 | +0.695 | 27.94 | 1.88 |
| Hg2 | 1 | 0.762 0.520 0.274 | 20 | 19.810 | +0.190 | 26.21 | 1.84 |
| Hg3 | 1 | 0.001 0.972 0.673 | 20 | 19.250 | +0.750 | 25.83 | 1.83 |
| Hg4 | 1 | 0.764 0.647 0.840 | 20 | 19.651 | +0.349 | 20.87 | 1.71 |
| Hg5 | 1 | 0.628 0.880 0.658 | 20 | 20.070 | -0.070 | 29.73 | 1.92 |
| Hg6 | 1 | 0.760 0.774 0.441 | 20 | 19.765 | +0.235 | 25.47 | 1.83 |
| Hg7 | 1 | 0.067 0.730 0.579 | 20 | 20.037 | -0.037 | 29.30 | 1.91 |
| Hg8 | 1 | 0.079 0.407 0.864 | 20 | 19.246 | +0.754 | 23.24 | 1.77 |
| O1 | 1 | 0.280 0.841 0.119 | 6 | 7.137 | -1.137 | 16.73 | 1.59 |
| O2 | 1 | 0.132 0.280 0.766 | 6 | 7.153 | -1.153 | 17.36 | 1.61 |
| O3 | 1 | 0.637 0.727 0.987 | 6 | 7.154 | -1.154 | 14.12 | 1.50 |
| O4 | 1 | 0.527 0.344 0.584 | 6 | 7.195 | -1.195 | 14.95 | 1.53 |
| O5 | 1 | 0.905 0.243 0.031 | 6 | 7.201 | -1.201 | 16.03 | 1.56 |
| O6 | 1 | 0.485 0.044 0.858 | 6 | 7.237 | -1.237 | 17.31 | 1.60 |
| O7 | 1 | 0.039 0.523 0.975 | 6 | 7.138 | -1.138 | 16.12 | 1.57 |
| O8 | 1 | 0.060 0.139 0.535 | 6 | 7.134 | -1.134 | 16.50 | 1.58 |
| O9 | 1 | 0.458 0.217 0.377 | 6 | 7.214 | -1.214 | 15.69 | 1.55 |
| O10 | 1 | 0.942 0.652 0.231 | 6 | 7.105 | -1.105 | 15.39 | 1.54 |
| O11 | 1 | 0.764 0.988 0.365 | 6 | 7.189 | -1.189 | 17.89 | 1.62 |
| O12 | 1 | 0.948 0.809 0.813 | 6 | 7.104 | -1.104 | 15.17 | 1.54 |
| O13 | 1 | 0.191 0.266 0.194 | 6 | 7.248 | -1.248 | 17.32 | 1.61 |
| O14 | 1 | 0.314 0.612 0.689 | 6 | 7.147 | -1.147 | 14.85 | 1.52 |
| O15 | 1 | 0.499 0.083 0.179 | 6 | 7.190 | -1.190 | 16.76 | 1.59 |
| O16 | 1 | 0.240 0.472 0.410 | 6 | 7.240 | -1.240 | 16.33 | 1.57 |
| O17 | 1 | 0.849 0.939 0.041 | 6 | 7.176 | -1.176 | 16.91 | 1.59 |
| O18 | 1 | 0.816 0.145 0.738 | 6 | 7.202 | -1.202 | 14.89 | 1.53 |

For an error bar the charges were found again in r²SCAN with lighter settings: 500 eV, a 1×1×1 mesh, a grid of 128×150×162 points and no rVV10.

```
* Integrated atomic properties
# Integrable properties 1 to 4
# Id   cp   ncp   Name  Z   mult     Volume            Pop             Lap          electrons
  1    1    1      O    8   --   1.12912560E+02  9.15524793E+00  9.20028654E-01  7.14160800E+00
  2    2    2      O    8   --   1.17153252E+02  9.40670462E+00 -1.49947756E+01  7.15230243E+00
  3    3    3      O    8   --   9.51849196E+01  9.16634400E+00 -2.25392642E+00  7.15175178E+00
  4    4    4      O    8   --   1.00554117E+02  9.12595854E+00  2.09938650E-01  7.18191389E+00
  5    5    5      O    8   --   1.08007976E+02  9.20561482E+00 -3.23656780E+00  7.20139409E+00
  6    6    6      O    8   --   1.16548553E+02  9.24842362E+00 -1.68219546E-01  7.23725769E+00
  7    7    7      O    8   --   1.08304929E+02  9.15675925E+00 -6.78260784E+00  7.13433425E+00
  8    8    8      O    8   --   1.11355645E+02  9.12348483E+00  2.88812653E+00  7.13750687E+00
  9    9    9      O    8   --   1.05866401E+02  9.18863458E+00 -6.72854820E+00  7.21641705E+00
  10   10   10     O    8   --   1.03590297E+02  9.06278817E+00 -2.39775310E+00  7.10408956E+00
  11   11   11     O    8   --   1.20573741E+02  9.23624102E+00  6.30732794E-01  7.19043338E+00
  12   12   12     O    8   --   1.02077942E+02  9.08582659E+00  1.27670656E+00  7.10496915E+00
  13   13   13     O    8   --   1.17514567E+02  9.23742718E+00 -1.90312850E+00  7.26788995E+00
  14   14   14     O    8   --   1.00290129E+02  9.14217992E+00 -7.84735224E-02  7.15351365E+00
  15   15   15     O    8   --   1.12615087E+02  9.18854512E+00 -4.25506936E+00  7.18426566E+00
  16   16   16     O    8   --   1.10241174E+02  9.22955206E+00  6.91164732E-01  7.24302655E+00
  17   17   17     O    8   --   1.14088884E+02  9.15672078E+00  2.88620486E+00  7.17973283E+00
  18   18   18     O    8   --   1.00584231E+02  9.16346010E+00 -1.63844326E-01  7.21140182E+00
  19   19   19     Na   11  --   5.91015701E+01  1.01196145E+01  4.17057519E-01  6.15489639E+00
  20   20   20     Na   11  --   5.88665072E+01  1.02148769E+01  1.73804088E+00  6.15535768E+00
  21   21   21     Na   11  --   5.72689687E+01  1.05553290E+01  2.74782795E-01  6.15879608E+00
  22   22   22     Na   11  --   5.30360470E+01  1.00930502E+01  2.19716727E+00  6.15164303E+00
  23   23   23     Na   11  --   5.45923207E+01  1.05733327E+01  2.75489588E+00  6.15109208E+00
  24   24   24     Na   11  --   6.12339999E+01  1.01938463E+01  7.66094091E-01  6.16231806E+00
  25   25   25     Na   11  --   5.75723050E+01  1.01281525E+01  8.20649397E-01  6.15217762E+00
  26   26   26     K    19  --   1.35969978E+02  1.75967833E+01 -9.88894361E-02  8.21628442E+00
  27   27   27     K    19  --   1.29250596E+02  1.74296754E+01 -2.35855545E+00  8.20273249E+00
  28   28   28     K    19  --   1.35501972E+02  1.78394083E+01 -3.52744548E-01  8.17699895E+00
  29   29   29     K    19  --   1.35397437E+02  1.79396621E+01  9.57278570E-02  8.17915874E+00
  30   30   30     K    19  --   1.30683950E+02  1.75933127E+01  8.39976117E-02  8.18468841E+00
  31   31   31     K    19  --   1.31450580E+02  1.91154118E+01  2.06464528E+00  8.17508425E+00
  32   32   32     K    19  --   1.47894212E+02  1.79535749E+01  3.36818526E-01  8.18478897E+00
  33   33   33     Ag   47  --   1.55281452E+02  4.54083212E+01  1.83950763E+00  1.87903118E+01
  34   34   34     Ag   47  --   1.53717786E+02  4.51435527E+01 -1.40514110E-01  1.87401165E+01
  35   35   35     Ag   47  --   1.60126424E+02  4.52152198E+01 -4.29909174E-01  1.88173910E+01
  36   36   36     Ag   47  --   1.25096299E+02  4.68506582E+01 -1.97733227E+00  1.88881781E+01
  37   37   37     Ag   47  --   1.38702619E+02  4.56317339E+01  1.05079107E+01  1.87769953E+01
  38   38   38     Ag   47  --   1.32253734E+02  4.75473376E+01  1.46778168E+00  1.86489362E+01
  39   39   39     Ag   47  --   1.36828621E+02  4.49244026E+01 -2.76901129E-01  1.87896733E+01
  40   40   40     Hg   80  --   1.88678736E+02  7.45132516E+01 -4.29244804E-01  1.93030826E+01
  41   41   41     Hg   80  --   1.76650616E+02  7.41192407E+01  1.05535657E+00  1.98046703E+01
  42   42   42     Hg   80  --   1.74693327E+02  9.41217017E+01 -7.82166283E+00  1.92543198E+01
  43   43   43     Hg   80  --   1.40734219E+02  8.68146753E+01 -1.13062232E+00  1.96437071E+01
  44   44   44     Hg   80  --   2.00326090E+02  7.53468711E+01 -2.78332217E+00  2.00680483E+01
  45   45   45     Hg   80  --   1.71968967E+02  7.49400034E+01 -3.58249159E-01  1.97705189E+01
  46   46   46     Hg   80  --   1.98388541E+02  7.47159537E+01  8.49414994E+00  2.00472534E+01
  47   47   47     Hg   80  --   1.57038309E+02  1.50780140E+02  9.94973045E+00  1.92476955E+01
  48   48   48     Tl   81  --   1.66505760E+02  9.01380026E+01  4.06968711E+00  1.42166069E+01
  49   49   49     Tl   81  --   1.52956480E+02  7.86217236E+01 -3.85481595E+00  1.42202395E+01
  50   50   50     Tl   81  --   1.46823443E+02  7.61620614E+01  3.83720241E+00  1.41460030E+01
  51   51   51     Tl   81  --   1.81376309E+02  8.19425130E+01  1.41459482E+00  1.42905022E+01
  52   52   52     Tl   81  --   2.14096275E+02  7.78237139E+01 -1.16802366E+00  1.44604163E+01
  53   53   53     Tl   81  --   1.72509065E+02  7.36785041E+01  2.19275905E+00  1.42376883E+01
  54   54   54     Tl   81  --   1.71041560E+02  7.65925269E+01  3.16232571E-01  1.42373566E+01
  55    --   --    ??   --  --   2.98923270E-01  4.59964090E-04 -5.39915685E-02  4.60107262E-04
------------------------------------------------------------------------------------------------
  Sum                            6.92137840E+03  1.94365851E+03  8.34875918E-12  6.17999997E+02
```

critic2 took 15.9 s, reading the grids included, with 16 threads (AMD EPYC).

Then they were found with those settings in the hybrid HSE06.

```
       N       E                     dE             d eps       ncg     rms          rms(c)
DAV:   1    -0.210400346298E+03   -0.21040E+03   -0.70598E+00   944   0.948E+00    0.369E+00
DAV:   2    -0.210528892012E+03   -0.12855E+00   -0.92629E-01  1200   0.417E+00    0.378E+00
DAV:   3    -0.210520216383E+03    0.86756E-02   -0.89629E-02  1136   0.124E+00    0.281E+00
DAV:   4    -0.210513452882E+03    0.67635E-02   -0.13890E-02   816   0.538E-01    0.204E+00
DAV:   5    -0.210509953705E+03    0.34992E-02   -0.35167E-03   480   0.287E-01    0.148E+00
DAV:   6    -0.210508180844E+03    0.17729E-02   -0.26037E-03   448   0.223E-01    0.108E+00
DAV:   7    -0.210507294154E+03    0.88669E-03   -0.16397E-03   416   0.222E-01    0.790E-01
DAV:   8    -0.210506867762E+03    0.42639E-03   -0.14524E-03   384   0.193E-01    0.577E-01
DAV:   9    -0.210506692059E+03    0.17570E-03   -0.11626E-03   384   0.184E-01    0.421E-01
DAV:  10    -0.210506639336E+03    0.52723E-04   -0.96958E-04   384   0.159E-01    0.306E-01
DAV:  11    -0.210506643676E+03   -0.43408E-05   -0.75176E-04   384   0.147E-01    0.222E-01
DAV:  12    -0.210506670337E+03   -0.26660E-04   -0.59345E-04   384   0.124E-01    0.161E-01
DAV:  13    -0.210506702550E+03   -0.32213E-04   -0.45116E-04   384   0.113E-01    0.116E-01
DAV:  14    -0.210506733175E+03   -0.30625E-04   -0.34925E-04   384   0.942E-02
   1 F= -.21050673E+03 E0= -.21050673E+03  d E =-.110529E-24
```

```
* Integrated atomic properties
# Integrable properties 1 to 4
# Id   cp   ncp   Name  Z   mult     Volume            Pop             Lap          electrons
  1    1    1      O    8   --   1.13691948E+02  9.18105631E+00  9.62659036E-01  7.16715465E+00
  2    2    2      O    8   --   1.17918154E+02  9.43034830E+00 -1.50886915E+01  7.17559385E+00
  3    3    3      O    8   --   9.59485220E+01  9.19206472E+00 -2.66476223E+00  7.17714305E+00
  4    4    4      O    8   --   1.01224609E+02  9.15109238E+00  1.13865505E-01  7.20651550E+00
  5    5    5      O    8   --   1.08799526E+02  9.23008784E+00 -3.56756785E+00  7.22535329E+00
  6    6    6      O    8   --   1.17211277E+02  9.27265365E+00  3.79927754E-02  7.26113037E+00
  7    7    7      O    8   --   1.09120559E+02  9.18341698E+00 -7.59709347E+00  7.16044179E+00
  8    8    8      O    8   --   1.12019186E+02  9.14880595E+00  2.89376743E+00  7.16240162E+00
  9    9    9      O    8   --   1.06399657E+02  9.21113487E+00 -6.28056154E+00  7.23856910E+00
  10   10   10     O    8   --   1.04491755E+02  9.08943902E+00 -2.17366127E+00  7.13017968E+00
  11   11   11     O    8   --   1.21493655E+02  9.26473728E+00  4.29529174E-01  7.21862862E+00
  12   12   12     O    8   --   1.02782903E+02  9.11062222E+00  1.42088315E+00  7.12939545E+00
  13   13   13     O    8   --   1.18153797E+02  9.26284143E+00 -1.91578859E+00  7.29284665E+00
  14   14   14     O    8   --   1.01131747E+02  9.16668508E+00 -2.61259494E-01  7.17764717E+00
  15   15   15     O    8   --   1.13196531E+02  9.21144781E+00 -3.77651275E+00  7.20679662E+00
  16   16   16     O    8   --   1.10691372E+02  9.24858816E+00  1.65092247E-01  7.26165361E+00
  17   17   17     O    8   --   1.14455909E+02  9.17320067E+00  3.11677682E+00  7.19583990E+00
  18   18   18     O    8   --   1.01348128E+02  9.19007366E+00 -3.31501372E-01  7.23752663E+00
  19   19   19     Na   11  --   5.92572853E+01  1.01212402E+01  3.97190505E-01  6.15642678E+00
  20   20   20     Na   11  --   5.91485264E+01  1.02165199E+01  1.74791476E+00  6.15692982E+00
  21   21   21     Na   11  --   5.73729163E+01  1.05569510E+01  5.72396551E-01  6.16019926E+00
  22   22   22     Na   11  --   5.31484339E+01  1.00953008E+01  2.24923952E+00  6.15370027E+00
  23   23   23     Na   11  --   5.47507105E+01  1.05753648E+01  2.45159955E+00  6.15295770E+00
  24   24   24     Na   11  --   6.14969904E+01  1.01980293E+01  3.69222080E-01  6.16629427E+00
  25   25   25     Na   11  --   5.77408655E+01  1.01299949E+01  7.14566259E-01  6.15377871E+00
  26   26   26     K    19  --   1.36220977E+02  1.75952451E+01 -9.27339846E-02  8.21510671E+00
  27   27   27     K    19  --   1.29636845E+02  1.74268678E+01 -1.56330577E+00  8.20010006E+00
  28   28   28     K    19  --   1.35762158E+02  1.78375149E+01 -2.88320520E-01  8.17516355E+00
  29   29   29     K    19  --   1.35714029E+02  1.79365107E+01  4.88180593E-02  8.17651176E+00
  30   30   30     K    19  --   1.30900868E+02  1.75924206E+01  1.87386959E-01  8.18385749E+00
  31   31   31     K    19  --   1.31585963E+02  1.91125293E+01  2.06076543E+00  8.17234610E+00
  32   32   32     K    19  --   1.48420613E+02  1.79524379E+01  1.96870608E+00  8.18415697E+00
  33   33   33     Ag   47  --   1.54929656E+02  4.54150741E+01  1.94342596E+00  1.87969470E+01
  34   34   34     Ag   47  --   1.53058040E+02  4.51441930E+01 -1.08281079E+00  1.87407898E+01
  35   35   35     Ag   47  --   1.60479339E+02  4.52334211E+01 -3.50673026E-01  1.88354014E+01
  36   36   36     Ag   47  --   1.25694880E+02  4.68717010E+01 -1.84861162E+00  1.89089350E+01
  37   37   37     Ag   47  --   1.38840220E+02  4.56423621E+01  1.00049533E+01  1.87874661E+01
  38   38   38     Ag   47  --   1.32337435E+02  4.75637155E+01  6.94851667E-01  1.86651710E+01
  39   39   39     Ag   47  --   1.36735874E+02  4.49317452E+01 -2.37397377E-01  1.87969564E+01
  40   40   40     Hg   80  --   1.86463352E+02  7.44747290E+01 -2.28366794E+00  1.92660068E+01
  41   41   41     Hg   80  --   1.75698732E+02  7.40865713E+01  2.29689836E+00  1.97721259E+01
  42   42   42     Hg   80  --   1.73010418E+02  9.40908477E+01 -6.79975725E+00  1.92242763E+01
  43   43   43     Hg   80  --   1.39768891E+02  8.67768579E+01 -1.03108984E+00  1.96064411E+01
  44   44   44     Hg   80  --   1.99664558E+02  7.53156845E+01 -2.74885277E+00  2.00376362E+01
  45   45   45     Hg   80  --   1.70788863E+02  7.49066937E+01 -5.81356199E-01  1.97374840E+01
  46   46   46     Hg   80  --   1.97526178E+02  7.46760124E+01  7.21672149E+00  2.00078783E+01
  47   47   47     Hg   80  --   1.55420761E+02  1.50743231E+02  1.22600562E+01  1.92113769E+01
  48   48   48     Tl   81  --   1.65502139E+02  9.01011232E+01  2.71646728E+00  1.41800667E+01
  49   49   49     Tl   81  --   1.51698653E+02  7.85787451E+01 -3.93606422E+00  1.41775862E+01
  50   50   50     Tl   81  --   1.46142421E+02  7.61332771E+01  3.21241500E+00  1.41173239E+01
  51   51   51     Tl   81  --   1.80726759E+02  8.19127489E+01  1.70313743E+00  1.42610247E+01
  52   52   52     Tl   81  --   2.14328627E+02  7.77980583E+01 -1.05197619E+00  1.44355742E+01
  53   53   53     Tl   81  --   1.71262110E+02  7.36395334E+01  1.85147424E+00  1.41992241E+01
  54   54   54     Tl   81  --   1.70064078E+02  7.65566980E+01  1.74524474E+00  1.42019580E+01
------------------------------------------------------------------------------------------------
  Sum                            6.92137840E+03  1.94365825E+03 -1.80986337E-11  6.17999997E+02
```

The error bar is the root of the sum of the squares of the two changes in each element's mean. It covers the settings and the choice between these two functionals, and not the choice of how to divide space.

| Element | First run (e) | Lighter settings (e) | HSE06 (e) | ± |
| --- | --- | --- | --- | --- |
| K | +0.810 | +0.811 | +0.813 | 0.002 |
| Na | +0.845 | +0.845 | +0.843 | 0.002 |
| Tl | +0.741 | +0.742 | +0.775 | 0.034 |
| Ag | +0.218 | +0.221 | +0.210 | 0.012 |
| Hg | +0.358 | +0.358 | +0.392 | 0.035 |
| O | -1.176 | -1.177 | -1.201 | 0.024 |

Hirshfeld's rule divides space otherwise. It shares the density at each point among the atoms in proportion to their free, neutral densities, and usually gives smaller charges. Here it was applied to the smooth valence density of the first run.

```
* Integrated atomic properties
# Integrable properties 1 to 4
# Id   cp   ncp   Name  Z   mult     Volume            Pop             Lap          electrons
  1    1    1      O    8   --   6.92222253E+01  8.45965475E+00 -1.82176394E+00  6.44425272E+00
  2    2    2      O    8   --   6.91845341E+01  8.42401246E+00 -1.87287925E+00  6.42099354E+00
  3    3    3      O    8   --   6.22354723E+01  8.40850858E+00 -1.87686899E+00  6.42333746E+00
  4    4    4      O    8   --   6.41087626E+01  8.47816873E+00 -1.95813055E+00  6.44282509E+00
  5    5    5      O    8   --   6.48996729E+01  8.47010044E+00 -1.86490408E+00  6.44440913E+00
  6    6    6      O    8   --   6.90323837E+01  8.46472243E+00 -1.96586514E+00  6.47266055E+00
  7    7    7      O    8   --   6.66365536E+01  8.48504801E+00 -1.83548994E+00  6.42211717E+00
  8    8    8      O    8   --   6.80165490E+01  8.50550034E+00 -1.84535325E+00  6.41653349E+00
  9    9    9      O    8   --   6.37379804E+01  8.41600279E+00 -2.08594361E+00  6.41759001E+00
  10   10   10     O    8   --   6.70214288E+01  8.41912600E+00 -1.74812542E+00  6.43704147E+00
  11   11   11     O    8   --   7.20434598E+01  8.47021781E+00 -1.82096433E+00  6.47584244E+00
  12   12   12     O    8   --   6.52739163E+01  8.40825837E+00 -1.74059218E+00  6.41391408E+00
  13   13   13     O    8   --   6.93432287E+01  8.47754351E+00 -1.97979928E+00  6.47736471E+00
  14   14   14     O    8   --   6.46001361E+01  8.50140654E+00 -1.66116603E+00  6.45259163E+00
  15   15   15     O    8   --   6.71126411E+01  8.48840977E+00 -1.95708400E+00  6.43388122E+00
  16   16   16     O    8   --   6.67275305E+01  8.60659547E+00 -1.94325411E+00  6.47150345E+00
  17   17   17     O    8   --   6.81247668E+01  8.43755587E+00 -1.83636844E+00  6.43666438E+00
  18   18   18     O    8   --   6.29281222E+01  8.42220225E+00 -1.98367162E+00  6.43095142E+00
  19   19   19     Na   11  --   1.19335671E+02  1.08426275E+01  1.60206862E+00  6.82802944E+00
  20   20   20     Na   11  --   1.13407634E+02  1.08454197E+01  1.65481212E+00  6.82363500E+00
  21   21   21     Na   11  --   1.09780795E+02  1.07830520E+01  1.51601308E+00  6.83276147E+00
  22   22   22     Na   11  --   1.00469215E+02  1.10383516E+01  1.76697362E+00  6.84897622E+00
  23   23   23     Na   11  --   1.02016330E+02  1.09146904E+01  1.78346262E+00  6.84904853E+00
  24   24   24     Na   11  --   1.24933713E+02  1.08898265E+01  1.66076345E+00  6.86757799E+00
  25   25   25     Na   11  --   1.06852948E+02  1.08851369E+01  1.73025715E+00  6.86408566E+00
  26   26   26     K    19  --   1.85169983E+02  2.01998329E+01  1.64495189E+00  8.79892051E+00
  27   27   27     K    19  --   1.74612103E+02  1.90178112E+01  1.73634171E+00  8.77813234E+00
  28   28   28     K    19  --   1.85056236E+02  1.87613935E+01  1.74862892E+00  8.75431484E+00
  29   29   29     K    19  --   1.89303658E+02  1.82916708E+01  1.71517192E+00  8.75145974E+00
  30   30   30     K    19  --   1.77357406E+02  1.89256195E+01  1.77532435E+00  8.78979320E+00
  31   31   31     K    19  --   1.79011034E+02  1.85562681E+01  1.80650714E+00  8.74612457E+00
  32   32   32     K    19  --   2.01431009E+02  1.83242367E+01  1.61817733E+00  8.73920498E+00
  33   33   33     Ag   47  --   1.50230700E+02  4.55262707E+01 -1.56265463E-01  1.88338505E+01
  34   34   34     Ag   47  --   1.51862883E+02  4.58091594E+01  8.95978694E-02  1.88500741E+01
  35   35   35     Ag   47  --   1.54488729E+02  4.54477721E+01 -4.57154998E-02  1.88738509E+01
  36   36   36     Ag   47  --   1.26779407E+02  4.58418921E+01 -9.83769771E-02  1.89189553E+01
  37   37   37     Ag   47  --   1.37467665E+02  4.84446383E+01 -3.71304260E-02  1.88335328E+01
  38   38   38     Ag   47  --   1.38545930E+02  4.51858104E+01  1.76396056E-01  1.88155286E+01
  39   39   39     Ag   47  --   1.36000050E+02  4.52979185E+01 -2.80771864E-03  1.88673675E+01
  40   40   40     Hg   80  --   1.74880548E+02  7.89153762E+01  1.90017717E-01  1.95215059E+01
  41   41   41     Hg   80  --   1.61708785E+02  7.53577733E+01 -3.45917410E-01  1.97280941E+01
  42   42   42     Hg   80  --   1.71941143E+02  7.79807407E+01  4.53270807E-01  1.95594307E+01
  43   43   43     Hg   80  --   1.44435327E+02  7.53228223E+01  3.17055175E-01  1.97452174E+01
  44   44   44     Hg   80  --   1.79311651E+02  7.66404209E+01 -6.40096473E-01  1.98166106E+01
  45   45   45     Hg   80  --   1.65827128E+02  7.82106935E+01 -1.80071846E-02  1.97799807E+01
  46   46   46     Hg   80  --   1.76658277E+02  8.09212327E+01 -4.39430840E-01  1.98261222E+01
  47   47   47     Hg   80  --   1.61857218E+02  7.96389914E+01  5.19188848E-01  1.95654735E+01
  48   48   48     Tl   81  --   1.87956863E+02  8.26984983E+01  1.43790302E+00  1.47368316E+01
  49   49   49     Tl   81  --   1.74792317E+02  8.96499796E+01  1.60219259E+00  1.47411121E+01
  50   50   50     Tl   81  --   1.72533357E+02  7.59387928E+01  1.59087510E+00  1.47473919E+01
  51   51   51     Tl   81  --   1.92934793E+02  8.00547342E+01  1.45264275E+00  1.47680725E+01
  52   52   52     Tl   81  --   2.13786152E+02  7.88793994E+01  1.11380673E+00  1.47871036E+01
  53   53   53     Tl   81  --   1.90244472E+02  1.01479387E+02  1.41349803E+00  1.47526145E+01
  54   54   54     Tl   81  --   1.88147909E+02  8.19115275E+01  1.46607352E+00  1.47247421E+01
------------------------------------------------------------------------------------------------
  Sum                            6.92137840E+03  1.89577280E+03 -3.69225539E-10  6.18000001E+02
```

critic2 took 50.9 s, reading the grids included, with 16 threads (AMD EPYC).

| Element | Valence | Mean N | Hirshfeld charge (e) | Bader charge (e) |
| --- | --- | --- | --- | --- |
| K | 9 | 8.765 | +0.235 | +0.810 |
| Na | 7 | 6.845 | +0.155 | +0.845 |
| Tl | 15 | 14.751 | +0.249 | +0.741 |
| Ag | 19 | 18.856 | +0.144 | +0.218 |
| Hg | 20 | 19.693 | +0.307 | +0.358 |
| O | 6 | 6.441 | -0.441 | -1.176 |

The nominal charges are oxidation states that were assumed with the composition, and not calculated, so they need not be this structure's. Against them the mean Bader charges are K +0.81 for +1 (81%), Na +0.84 for +1 (84%), Tl +0.74 for +1 (74%), Ag +0.22 for +1 (22%), Hg +0.36 for +1 (36%) and O -1.18 for -2 (59%).

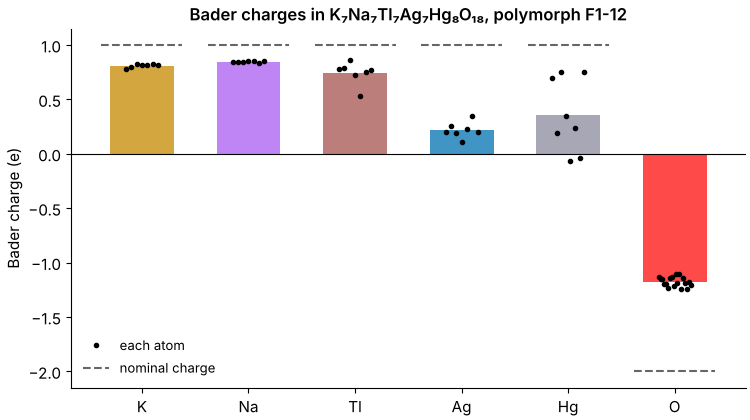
The Bader charge of each atom (dots) and each element's mean (bars), with the assumed nominal charges (dashed).

Neighbours are pairs with no third atom in the sphere that they span, and within 1.2 times either atom's nearest distance, with each distance scaled by the two covalent radii. A contact with under a fifth of the density of the densest one between the same elements is left out, as is one whose line dips twice. Along each pair's straight line the density of all electrons was interpolated, and its least value found. That lies close to the bond critical point of an unbent bond. It is low where closed shells touch, and higher where electrons are shared. Its place divides the distance into two radii.

| Pair | Distance (Å) | In the cell | Least density (e/Å³) | First radius (Å) | Second radius (Å) |
| --- | --- | --- | --- | --- | --- |
| Hg1–O17 | 1.971 | 1 | 0.976 | 1.06 | 0.91 |
| Hg3–O12 | 1.995 | 1 | 0.916 | 1.08 | 0.92 |
| Hg1–O1 | 1.998 | 1 | 0.913 | 1.08 | 0.92 |
| Hg3–O8 | 2.014 | 1 | 0.880 | 1.09 | 0.93 |
| Hg8–O2 | 2.059 | 1 | 0.791 | 1.11 | 0.95 |
| Hg8–O7 | 2.062 | 1 | 0.788 | 1.11 | 0.95 |
| Hg2–O10 | 2.133 | 1 | 0.660 | 1.15 | 0.98 |
| Hg6–O11 | 2.160 | 1 | 0.624 | 1.17 | 0.99 |
| Hg4–O3 | 2.279 | 1 | 0.481 | 1.21 | 1.07 |
| Ag3–O14 | 2.093 | 1 | 0.619 | 1.09 | 1.00 |
| Ag1–O3 | 2.142 | 1 | 0.552 | 1.11 | 1.03 |
| Ag2–O14 | 2.171 | 1 | 0.510 | 1.13 | 1.04 |
| Ag5–O5 | 2.198 | 1 | 0.486 | 1.14 | 1.06 |
| Ag7–O4 | 2.218 | 1 | 0.470 | 1.15 | 1.06 |
| Ag6–O10 | 2.275 | 1 | 0.412 | 1.18 | 1.09 |
| Ag6–O16 | 2.383 | 1 | 0.310 | 1.24 | 1.14 |
| Tl3–O16 | 2.149 | 1 | 0.637 | 1.16 | 0.99 |
| Tl1–O15 | 2.174 | 1 | 0.612 | 1.15 | 1.02 |
| Tl2–O18 | 2.194 | 1 | 0.585 | 1.16 | 1.03 |
| Tl6–O15 | 2.203 | 1 | 0.572 | 1.17 | 1.04 |
| Tl4–O5 | 2.211 | 1 | 0.559 | 1.17 | 1.04 |
| Tl3–O9 | 2.221 | 1 | 0.533 | 1.18 | 1.04 |
| Tl7–O6 | 2.251 | 1 | 0.502 | 1.22 | 1.04 |
| Tl1–O13 | 2.252 | 1 | 0.504 | 1.19 | 1.06 |
| Tl6–O9 | 2.253 | 1 | 0.490 | 1.19 | 1.06 |
| Tl5–O6 | 2.277 | 1 | 0.466 | 1.21 | 1.07 |
| Tl7–O18 | 2.278 | 1 | 0.477 | 1.21 | 1.07 |
| Tl4–O13 | 2.292 | 1 | 0.458 | 1.21 | 1.08 |
| Tl3–O4 | 2.321 | 1 | 0.434 | 1.23 | 1.09 |
| Tl4–O7 | 2.347 | 1 | 0.413 | 1.24 | 1.10 |
| Tl2–O8 | 2.361 | 1 | 0.406 | 1.25 | 1.11 |
| Tl2–O2 | 2.381 | 1 | 0.385 | 1.26 | 1.12 |
| Tl6–O11 | 2.389 | 1 | 0.384 | 1.27 | 1.12 |
| Tl7–O4 | 2.403 | 1 | 0.355 | 1.27 | 1.13 |
| Tl1–O9 | 2.458 | 1 | 0.329 | 1.30 | 1.16 |
| Tl5–O3 | 2.482 | 1 | 0.310 | 1.32 | 1.17 |
| Tl1–Ag1 | 2.675 | 1 | 0.387 | 1.39 | 1.28 |
| Tl6–Ag3 | 2.676 | 1 | 0.381 | 1.39 | 1.28 |
| Tl2–Ag6 | 2.796 | 1 | 0.300 | 1.45 | 1.34 |
| Tl2–Ag4 | 2.804 | 1 | 0.285 | 1.46 | 1.35 |
| Tl7–Ag5 | 2.866 | 1 | 0.260 | 1.49 | 1.38 |
| Tl7–Ag2 | 2.925 | 1 | 0.236 | 1.52 | 1.40 |
| Tl3–Ag7 | 2.932 | 1 | 0.205 | 1.50 | 1.44 |
| Tl3–Hg2 | 2.737 | 1 | 0.397 | 1.37 | 1.37 |
| Tl4–Hg2 | 2.904 | 1 | 0.287 | 1.48 | 1.42 |
| Tl6–Hg6 | 3.208 | 1 | 0.146 | 1.60 | 1.60 |
| Tl5–Hg5 | 3.290 | 1 | 0.127 | 1.65 | 1.65 |
| Ag4–Hg4 | 2.641 | 1 | 0.398 | 1.27 | 1.37 |
| Ag7–Hg6 | 2.702 | 1 | 0.371 | 1.30 | 1.41 |
| Ag4–Hg7 | 2.814 | 1 | 0.267 | 1.35 | 1.46 |
| Ag5–Hg4 | 2.872 | 1 | 0.248 | 1.38 | 1.49 |
| Ag3–Hg5 | 2.876 | 1 | 0.235 | 1.41 | 1.47 |
| Ag6–Hg6 | 2.892 | 1 | 0.235 | 1.39 | 1.50 |
| Ag6–Hg2 | 2.941 | 1 | 0.198 | 1.44 | 1.50 |
| Ag1–Hg4 | 2.958 | 1 | 0.193 | 1.45 | 1.51 |
| Ag2–Hg4 | 2.963 | 1 | 0.217 | 1.42 | 1.54 |
| Ag7–Hg2 | 3.009 | 1 | 0.189 | 1.47 | 1.53 |
| Ag1–Hg2 | 3.021 | 1 | 0.180 | 1.48 | 1.54 |
| Ag3–Hg7 | 3.048 | 1 | 0.171 | 1.49 | 1.55 |
| Ag4–Hg6 | 3.080 | 1 | 0.180 | 1.48 | 1.60 |
| Ag4–Hg8 | 3.149 | 1 | 0.141 | 1.54 | 1.61 |
| Ag5–Hg8 | 3.183 | 1 | 0.125 | 1.56 | 1.62 |
| Ag3–Hg6 | 3.204 | 1 | 0.135 | 1.57 | 1.63 |
| Ag2–Ag5 | 2.685 | 1 | 0.313 | 1.34 | 1.34 |
| Ag4–Ag7 | 2.714 | 1 | 0.280 | 1.36 | 1.36 |
| Ag4–Ag6 | 2.812 | 1 | 0.242 | 1.41 | 1.41 |
| Ag1–Ag5 | 2.891 | 1 | 0.200 | 1.45 | 1.45 |
| Ag2–Ag4 | 2.921 | 1 | 0.198 | 1.46 | 1.46 |
| Ag2–Ag7 | 2.948 | 1 | 0.179 | 1.47 | 1.47 |
| Ag6–Ag7 | 3.019 | 1 | 0.173 | 1.51 | 1.51 |
| Ag4–Ag5 | 3.105 | 1 | 0.153 | 1.55 | 1.55 |
| Ag3–Ag7 | 3.241 | 1 | 0.111 | 1.62 | 1.62 |
| Hg4–Hg5 | 2.932 | 1 | 0.239 | 1.47 | 1.47 |
| Hg3–Hg7 | 3.135 | 1 | 0.164 | 1.57 | 1.57 |
| Na3–O8 | 2.197 | 1 | 0.191 | 1.01 | 1.19 |
| Na6–O14 | 2.229 | 1 | 0.192 | 1.00 | 1.23 |
| Na1–O5 | 2.243 | 1 | 0.186 | 1.01 | 1.23 |
| Na2–O5 | 2.243 | 1 | 0.180 | 1.01 | 1.23 |
| Na6–O7 | 2.246 | 1 | 0.181 | 1.01 | 1.24 |
| Na6–O12 | 2.262 | 1 | 0.177 | 1.02 | 1.24 |
| Na3–O13 | 2.275 | 1 | 0.179 | 1.02 | 1.25 |
| Na7–O14 | 2.286 | 1 | 0.166 | 1.03 | 1.26 |
| Na1–O15 | 2.291 | 1 | 0.169 | 1.03 | 1.26 |
| Na2–O18 | 2.291 | 1 | 0.170 | 1.03 | 1.26 |
| Na3–O16 | 2.293 | 1 | 0.169 | 1.03 | 1.26 |
| Na4–O18 | 2.309 | 1 | 0.151 | 1.04 | 1.27 |
| Na1–O11 | 2.310 | 1 | 0.158 | 1.04 | 1.27 |
| Na5–O3 | 2.310 | 1 | 0.159 | 1.04 | 1.27 |
| Na4–O17 | 2.312 | 1 | 0.149 | 1.04 | 1.27 |
| Na4–O6 | 2.322 | 1 | 0.158 | 1.04 | 1.28 |
| Na3–O9 | 2.325 | 1 | 0.156 | 1.05 | 1.28 |
| Na1–O17 | 2.328 | 1 | 0.154 | 1.05 | 1.28 |
| Na7–O4 | 2.335 | 1 | 0.154 | 1.05 | 1.28 |
| Na5–O12 | 2.339 | 1 | 0.136 | 1.05 | 1.29 |
| Na2–O17 | 2.340 | 1 | 0.153 | 1.05 | 1.29 |
| Na7–O2 | 2.364 | 1 | 0.143 | 1.06 | 1.30 |
| Na5–O10 | 2.379 | 1 | 0.134 | 1.07 | 1.31 |
| Na2–O2 | 2.390 | 1 | 0.135 | 1.05 | 1.34 |
| Na4–O12 | 2.415 | 1 | 0.126 | 1.06 | 1.35 |
| Na4–O3 | 2.444 | 1 | 0.111 | 1.10 | 1.34 |
| Na7–O16 | 2.449 | 1 | 0.118 | 1.08 | 1.37 |
| Na5–O7 | 2.485 | 1 | 0.099 | 1.12 | 1.37 |
| Na5–O17 | 2.500 | 1 | 0.109 | 1.10 | 1.40 |
| K1–O1 | 2.476 | 1 | 0.215 | 1.26 | 1.21 |
| K1–O16 | 2.551 | 1 | 0.187 | 1.28 | 1.28 |
| K2–O10 | 2.559 | 1 | 0.181 | 1.31 | 1.25 |
| K6–O17 | 2.585 | 1 | 0.163 | 1.32 | 1.27 |
| K6–O15 | 2.604 | 1 | 0.155 | 1.33 | 1.28 |
| K6–O3 | 2.631 | 1 | 0.147 | 1.34 | 1.29 |
| K4–O6 | 2.688 | 1 | 0.137 | 1.34 | 1.34 |
| K4–O15 | 2.694 | 1 | 0.131 | 1.35 | 1.35 |
| K6–O1 | 2.702 | 1 | 0.119 | 1.38 | 1.32 |
| K7–O11 | 2.703 | 1 | 0.129 | 1.35 | 1.35 |
| K7–O13 | 2.713 | 1 | 0.132 | 1.36 | 1.36 |
| K3–O4 | 2.747 | 1 | 0.117 | 1.40 | 1.35 |
| K3–O2 | 2.750 | 1 | 0.109 | 1.40 | 1.35 |
| K3–O6 | 2.751 | 1 | 0.121 | 1.38 | 1.38 |
| K5–O11 | 2.794 | 1 | 0.106 | 1.40 | 1.40 |
| K2–O7 | 2.816 | 1 | 0.101 | 1.41 | 1.41 |
| K7–O8 | 2.825 | 1 | 0.100 | 1.41 | 1.41 |
| K5–O9 | 2.844 | 1 | 0.101 | 1.42 | 1.42 |
| K5–O4 | 2.860 | 1 | 0.098 | 1.43 | 1.43 |
| K4–O1 | 2.869 | 1 | 0.094 | 1.43 | 1.43 |
| K4–O13 | 2.918 | 1 | 0.087 | 1.46 | 1.46 |
| K2–O16 | 2.920 | 1 | 0.089 | 1.46 | 1.46 |
| K5–O8 | 2.922 | 1 | 0.087 | 1.46 | 1.46 |
| K3–O8 | 2.947 | 1 | 0.082 | 1.47 | 1.47 |
| K2–O13 | 2.989 | 1 | 0.082 | 1.46 | 1.52 |
| K5–O18 | 3.054 | 1 | 0.067 | 1.50 | 1.56 |
| K3–O9 | 3.073 | 1 | 0.062 | 1.54 | 1.54 |
| Na5–Hg1 | 2.863 | 1 | 0.084 | 1.15 | 1.72 |
| Na5–Hg4 | 2.904 | 1 | 0.076 | 1.19 | 1.71 |
| Na2–Hg1 | 3.037 | 1 | 0.076 | 1.18 | 1.85 |
| Na4–Hg3 | 3.038 | 1 | 0.068 | 1.22 | 1.82 |
| Na6–Hg8 | 3.047 | 1 | 0.073 | 1.19 | 1.86 |
| Na7–Hg8 | 3.084 | 1 | 0.066 | 1.20 | 1.88 |
| Na5–Hg2 | 3.088 | 1 | 0.063 | 1.20 | 1.88 |
| Na6–Hg7 | 3.098 | 1 | 0.055 | 1.24 | 1.86 |
| Na4–Hg5 | 3.147 | 1 | 0.050 | 1.23 | 1.92 |
| Na7–Hg7 | 3.330 | 1 | 0.042 | 1.30 | 2.03 |
| Na3–Tl3 | 3.083 | 1 | 0.075 | 1.20 | 1.88 |
| Na6–Tl5 | 3.121 | 1 | 0.069 | 1.19 | 1.94 |
| Na2–Tl2 | 3.138 | 1 | 0.068 | 1.22 | 1.91 |
| Na7–Tl3 | 3.170 | 1 | 0.064 | 1.24 | 1.93 |
| Na3–Tl1 | 3.183 | 1 | 0.067 | 1.24 | 1.94 |
| Na4–Tl7 | 3.186 | 1 | 0.064 | 1.24 | 1.94 |
| Na7–Tl2 | 3.354 | 1 | 0.047 | 1.31 | 2.05 |
| Na2–Ag5 | 3.125 | 1 | 0.062 | 1.25 | 1.88 |
| K1–Ag3 | 3.208 | 1 | 0.080 | 1.51 | 1.70 |
| K2–Ag1 | 3.296 | 1 | 0.069 | 1.55 | 1.75 |
| K1–Ag6 | 3.317 | 1 | 0.060 | 1.56 | 1.76 |
| K1–Ag7 | 3.869 | 1 | 0.030 | 1.74 | 2.13 |
| K5–Tl3 | 3.257 | 1 | 0.072 | 1.53 | 1.73 |
| K4–Tl1 | 3.296 | 1 | 0.066 | 1.55 | 1.75 |
| K2–Tl4 | 3.303 | 1 | 0.066 | 1.52 | 1.78 |
| K2–Tl1 | 3.353 | 1 | 0.071 | 1.54 | 1.81 |
| K5–Tl2 | 3.375 | 1 | 0.057 | 1.55 | 1.82 |
| K3–Tl7 | 3.424 | 1 | 0.056 | 1.58 | 1.85 |
| K6–Tl5 | 3.447 | 1 | 0.050 | 1.62 | 1.83 |
| K4–Tl7 | 3.464 | 1 | 0.057 | 1.59 | 1.87 |
| K7–Tl4 | 3.471 | 1 | 0.055 | 1.60 | 1.87 |
| K5–Tl6 | 3.590 | 1 | 0.046 | 1.65 | 1.94 |
| K3–Tl2 | 3.598 | 1 | 0.042 | 1.66 | 1.94 |
| K2–Tl5 | 3.742 | 1 | 0.037 | 1.68 | 2.06 |
| K7–Tl6 | 3.767 | 1 | 0.032 | 1.70 | 2.07 |
| K1–Hg7 | 3.238 | 1 | 0.088 | 1.49 | 1.75 |
| K5–Hg5 | 3.272 | 1 | 0.078 | 1.51 | 1.77 |
| K4–Hg1 | 3.286 | 1 | 0.074 | 1.51 | 1.77 |
| K4–Hg8 | 3.439 | 1 | 0.049 | 1.58 | 1.86 |
| K5–Hg3 | 3.445 | 1 | 0.053 | 1.58 | 1.86 |
| K2–Hg1 | 3.466 | 1 | 0.052 | 1.59 | 1.87 |
| K3–Hg5 | 3.516 | 1 | 0.050 | 1.58 | 1.93 |
| K7–Hg7 | 3.522 | 1 | 0.052 | 1.58 | 1.94 |
| K3–Hg3 | 3.552 | 1 | 0.046 | 1.63 | 1.92 |
| K5–Hg2 | 3.694 | 1 | 0.041 | 1.66 | 2.03 |
| K6–Hg2 | 3.705 | 1 | 0.033 | 1.70 | 2.00 |
| K7–Hg1 | 3.847 | 1 | 0.024 | 1.73 | 2.12 |
| K6–Hg6 | 3.859 | 1 | 0.025 | 1.74 | 2.12 |
| Na4–Na5 | 2.849 | 1 | 0.037 | 1.42 | 1.42 |
| Na2–Na4 | 3.002 | 1 | 0.041 | 1.53 | 1.47 |
| Na1–Na2 | 3.116 | 1 | 0.050 | 1.53 | 1.59 |
| Na5–Na6 | 3.169 | 1 | 0.040 | 1.43 | 1.74 |
| K6–Na1 | 3.079 | 1 | 0.036 | 1.72 | 1.35 |
| K6–Na4 | 3.097 | 1 | 0.031 | 1.73 | 1.36 |
| K7–Na3 | 3.149 | 1 | 0.033 | 1.76 | 1.39 |
| K3–Na7 | 3.180 | 1 | 0.030 | 1.78 | 1.40 |
| K2–Na3 | 3.247 | 1 | 0.028 | 1.79 | 1.46 |
| K2–Na5 | 3.267 | 1 | 0.030 | 1.83 | 1.44 |
| K3–Na3 | 3.345 | 1 | 0.024 | 1.84 | 1.51 |
| K6–Na5 | 3.356 | 1 | 0.033 | 1.88 | 1.48 |
| K4–Na2 | 3.507 | 1 | 0.017 | 1.93 | 1.58 |
| K2–Na6 | 3.557 | 1 | 0.026 | 1.92 | 1.64 |
| K1–K6 | 3.274 | 1 | 0.037 | 1.64 | 1.64 |
| K1–K2 | 3.478 | 1 | 0.026 | 1.74 | 1.74 |
| K5–K7 | 3.513 | 1 | 0.024 | 1.76 | 1.76 |
| K4–K6 | 3.624 | 1 | 0.024 | 1.81 | 1.81 |
| K3–K5 | 3.736 | 1 | 0.019 | 1.87 | 1.87 |
| K1–K7 | 3.809 | 1 | 0.013 | 1.90 | 1.90 |
| K4–K7 | 3.857 | 1 | 0.016 | 1.93 | 1.93 |

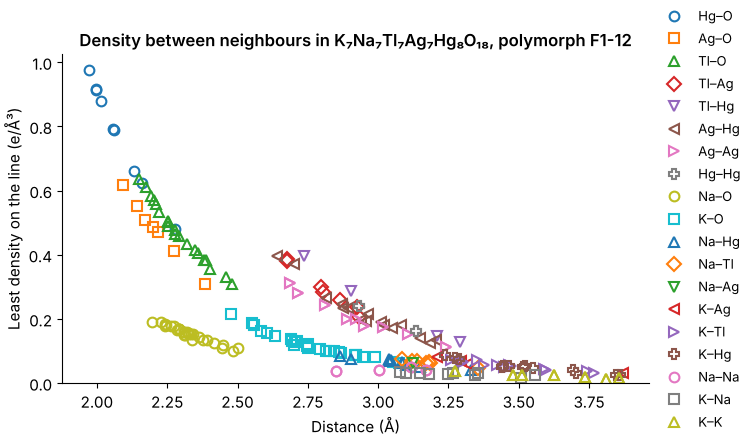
The least electron density on the straight line between each pair of neighbours, against their distance.

This is the density in e/Å³ along the densest contact of each pair of elements, against the share of the way from the first atom to the second.

| Share | Hg–O, 1.97 Å | Ag–O, 2.09 Å | Tl–O, 2.15 Å | Tl–Ag, 2.68 Å | Tl–Hg, 2.74 Å | Ag–Hg, 2.64 Å | Ag–Ag, 2.69 Å | Hg–Hg, 2.93 Å | Na–O, 2.23 Å | K–O, 2.48 Å | Na–Hg, 2.86 Å | Na–Tl, 3.08 Å | Na–Ag, 3.12 Å | K–Ag, 3.21 Å | K–Tl, 3.26 Å | K–Hg, 3.24 Å | Na–Na, 3.12 Å | K–Na, 3.08 Å | K–K, 3.27 Å |
| --- | --- | --- | --- | --- | --- | --- | --- | --- | --- | --- | --- | --- | --- | --- | --- | --- | --- | --- | --- |
| 0.15 | 85.3 | 26.7 | 56.1 | 25.2 | 23.6 | 17.1 | 16.5 | 18.7 | 12.5 | 5.68 | 6.12 | 4.72 | 4.49 | 3.99 | 3.92 | 3.95 | 4.54 | 4.18 | 3.92 |
| 0.20 | 26.2 | 15.9 | 20.9 | 11 | 10.3 | 9.58 | 9 | 7.92 | 5.38 | 3.82 | 1.99 | 1.4 | 1.31 | 2.42 | 2.32 | 2.37 | 1.33 | 2.68 | 2.31 |
| 0.25 | 13.5 | 9.76 | 11 | 4.77 | 4.34 | 4.31 | 3.98 | 3.29 | 2.23 | 2.59 | 0.659 | 0.437 | 0.402 | 1.18 | 1.1 | 1.14 | 0.408 | 1.37 | 1.1 |
| 0.30 | 7.29 | 5.14 | 5.57 | 2.13 | 1.91 | 1.89 | 1.75 | 1.44 | 0.943 | 1.52 | 0.241 | 0.161 | 0.144 | 0.531 | 0.482 | 0.506 | 0.146 | 0.631 | 0.477 |
| 0.35 | 3.87 | 2.59 | 2.8 | 1.08 | 0.964 | 0.923 | 0.85 | 0.709 | 0.429 | 0.831 | 0.113 | 0.0867 | 0.0737 | 0.238 | 0.211 | 0.226 | 0.0722 | 0.282 | 0.203 |
| 0.40 | 2.15 | 1.37 | 1.5 | 0.652 | 0.587 | 0.545 | 0.489 | 0.399 | 0.238 | 0.454 | 0.0841 | 0.075 | 0.0617 | 0.12 | 0.106 | 0.118 | 0.054 | 0.13 | 0.0906 |
| 0.45 | 1.36 | 0.833 | 0.911 | 0.466 | 0.437 | 0.414 | 0.349 | 0.272 | 0.192 | 0.274 | 0.0977 | 0.0857 | 0.0694 | 0.0827 | 0.0736 | 0.0885 | 0.0505 | 0.0673 | 0.0476 |
| 0.50 | 1.04 | 0.638 | 0.68 | 0.393 | 0.397 | 0.405 | 0.313 | 0.239 | 0.226 | 0.216 | 0.142 | 0.111 | 0.0893 | 0.0854 | 0.0791 | 0.101 | 0.0501 | 0.043 | 0.037 |
| 0.55 | 0.979 | 0.639 | 0.642 | 0.402 | 0.44 | 0.487 | 0.351 | 0.276 | 0.328 | 0.243 | 0.228 | 0.159 | 0.128 | 0.119 | 0.115 | 0.15 | 0.0505 | 0.0358 | 0.049 |
| 0.60 | 1.1 | 0.791 | 0.747 | 0.518 | 0.599 | 0.703 | 0.492 | 0.405 | 0.513 | 0.351 | 0.4 | 0.257 | 0.204 | 0.197 | 0.196 | 0.249 | 0.0539 | 0.0396 | 0.0943 |
| 0.65 | 1.43 | 1.12 | 1.02 | 0.86 | 0.987 | 1.19 | 0.854 | 0.713 | 0.842 | 0.573 | 0.766 | 0.475 | 0.376 | 0.363 | 0.377 | 0.457 | 0.0718 | 0.0635 | 0.21 |
| 0.70 | 1.98 | 1.7 | 1.53 | 1.75 | 1.93 | 2.31 | 1.75 | 1.44 | 1.42 | 1 | 1.6 | 1.02 | 0.818 | 0.767 | 0.811 | 0.926 | 0.145 | 0.149 | 0.489 |
| 0.75 | 2.84 | 2.63 | 2.36 | 4.01 | 4.31 | 5 | 3.98 | 3.26 | 2.38 | 1.79 | 3.67 | 2.51 | 2.04 | 1.84 | 1.98 | 2.12 | 0.407 | 0.436 | 1.11 |
| 0.80 | 4.04 | 4.02 | 3.63 | 9.12 | 9.94 | 11.1 | 8.98 | 7.9 | 3.92 | 3.16 | 8.69 | 6.66 | 5.45 | 4.88 | 5.38 | 5.47 | 1.33 | 1.41 | 2.33 |
| 0.85 | 5.57 | 5.82 | 5.29 | 16.7 | 23.1 | 25.7 | 16.5 | 18.8 | 6.03 | 5.29 | 20.2 | 17 | 13 | 12 | 14.5 | 14.2 | 4.54 | 4.74 | 3.93 |

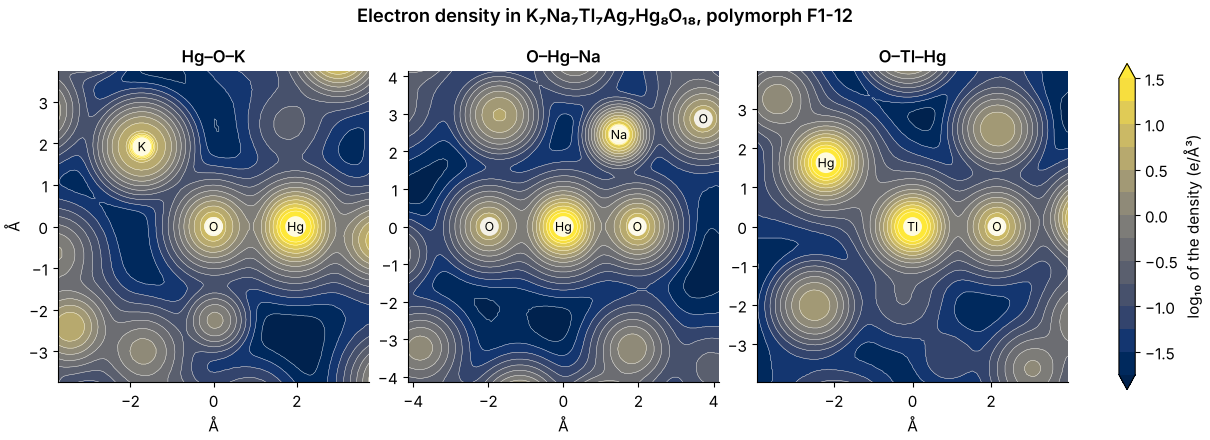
The density of all electrons in planes through Hg–O–K, O–Hg–Na and O–Tl–Hg, with contours a quarter of a decade apart. Atoms within 0.35 Å of a plane are labelled.

The electron localisation function, ELF, is near 1 where electrons pair, 0.5 in a uniform gas, and near 0 between closed shells. It was found from the smooth valence orbitals on a grid of 54×64×70 points, so it is only qualitative near a nucleus, and means nothing inside the cores. These are its values along the same lines.

| Share | Hg–O | Ag–O | Tl–O | Tl–Ag | Tl–Hg | Ag–Hg | Ag–Ag | Hg–Hg | Na–O | K–O | Na–Hg | Na–Tl | Na–Ag | K–Ag | K–Tl | K–Hg | Na–Na | K–Na | K–K |
| --- | --- | --- | --- | --- | --- | --- | --- | --- | --- | --- | --- | --- | --- | --- | --- | --- | --- | --- | --- |
| 0.25 | 0.57 | 0.61 | 0.17 | 0.17 | 0.17 | 0.56 | 0.54 | 0.52 | 0.30 | 0.86 | 0.31 | 0.23 | 0.24 | 0.84 | 0.85 | 0.84 | 0.23 | 0.86 | 0.85 |
| 0.30 | 0.51 | 0.56 | 0.14 | 0.29 | 0.29 | 0.43 | 0.42 | 0.43 | 0.29 | 0.84 | 0.12 | 0.05 | 0.05 | 0.72 | 0.71 | 0.71 | 0.05 | 0.79 | 0.76 |
| 0.35 | 0.41 | 0.45 | 0.20 | 0.40 | 0.38 | 0.28 | 0.29 | 0.35 | 0.15 | 0.73 | 0.02 | 0.01 | 0.01 | 0.39 | 0.34 | 0.34 | 0.01 | 0.55 | 0.50 |
| 0.40 | 0.32 | 0.29 | 0.27 | 0.42 | 0.36 | 0.20 | 0.22 | 0.26 | 0.05 | 0.41 | 0.02 | 0.03 | 0.03 | 0.09 | 0.07 | 0.07 | 0.02 | 0.21 | 0.14 |
| 0.45 | 0.26 | 0.17 | 0.28 | 0.37 | 0.33 | 0.20 | 0.20 | 0.19 | 0.04 | 0.12 | 0.07 | 0.05 | 0.07 | 0.03 | 0.03 | 0.04 | 0.03 | 0.05 | 0.02 |
| 0.50 | 0.25 | 0.14 | 0.26 | 0.31 | 0.33 | 0.26 | 0.20 | 0.16 | 0.16 | 0.06 | 0.17 | 0.08 | 0.10 | 0.06 | 0.05 | 0.10 | 0.03 | 0.02 | 0.01 |
| 0.55 | 0.35 | 0.26 | 0.29 | 0.23 | 0.31 | 0.31 | 0.20 | 0.20 | 0.47 | 0.14 | 0.25 | 0.12 | 0.12 | 0.15 | 0.13 | 0.27 | 0.02 | 0.01 | 0.02 |
| 0.60 | 0.54 | 0.50 | 0.45 | 0.20 | 0.29 | 0.34 | 0.22 | 0.28 | 0.73 | 0.42 | 0.31 | 0.18 | 0.15 | 0.23 | 0.24 | 0.36 | 0.02 | 0.01 | 0.18 |
| 0.65 | 0.70 | 0.72 | 0.63 | 0.25 | 0.33 | 0.38 | 0.29 | 0.34 | 0.83 | 0.72 | 0.38 | 0.28 | 0.20 | 0.29 | 0.33 | 0.38 | 0.01 | 0.01 | 0.55 |
| 0.70 | 0.74 | 0.80 | 0.74 | 0.39 | 0.41 | 0.45 | 0.42 | 0.42 | 0.86 | 0.83 | 0.46 | 0.31 | 0.32 | 0.36 | 0.37 | 0.41 | 0.04 | 0.08 | 0.78 |
| 0.75 | 0.71 | 0.80 | 0.75 | 0.54 | 0.51 | 0.52 | 0.54 | 0.52 | 0.87 | 0.87 | 0.55 | 0.22 | 0.48 | 0.47 | 0.28 | 0.48 | 0.23 | 0.28 | 0.86 |

| Pair | Mean ELF where the density is least |
| --- | --- |
| Hg–O | 0.28 |
| Ag–O | 0.15 |
| Tl–O | 0.20 |
| Tl–Ag | 0.21 |
| Tl–Hg | 0.20 |
| Ag–Hg | 0.15 |
| Ag–Ag | 0.14 |
| Hg–Hg | 0.14 |
| Na–O | 0.03 |
| K–O | 0.04 |
| Na–Hg | 0.02 |
| Na–Tl | 0.02 |
| Na–Ag | 0.03 |
| K–Ag | 0.03 |
| K–Tl | 0.02 |
| K–Hg | 0.02 |
| Na–Na | 0.02 |
| K–Na | 0.01 |
| K–K | 0.01 |

Its maxima above 0.6 that lie over 0.45 Å from every nucleus mark bonding pairs, lone pairs, or the closed outer shell of an anion or a cation. One this close to a heavy atom can lie inside its core. In a void with almost no density the function is unreliable. Those over 0.5 Å beyond the nearest atom's covalent radius aren't listed. This is the highest beside each site.

| Nearest site | ELF | Fractional position | Distance (Å) | Next nearest | Its distance (Å) |
| --- | --- | --- | --- | --- | --- |
| O12 | 0.88 | 0.000 0.766 0.814 | 0.62 | Na6 | 1.67 |
| O8 | 0.88 | 0.130 0.141 0.529 | 0.61 | Na3 | 1.91 |
| K1 | 0.88 | 0.278 0.688 0.300 | 0.68 | O1 | 2.19 |
| K6 | 0.88 | 0.574 0.906 0.086 | 0.68 | O17 | 2.43 |
| O2 | 0.88 | 0.185 0.297 0.729 | 0.59 | Na7 | 1.86 |
| K7 | 0.88 | 0.019 0.094 0.343 | 0.66 | O13 | 2.53 |
| K4 | 0.88 | 0.352 0.078 0.029 | 0.69 | O6 | 2.29 |
| K2 | 0.88 | 0.148 0.516 0.186 | 0.65 | O10 | 2.32 |
| O10 | 0.88 | 0.907 0.703 0.229 | 0.59 | Hg2 | 2.33 |
| K3 | 0.88 | 0.352 0.172 0.686 | 0.68 | O2 | 2.38 |
| K5 | 0.88 | 0.667 0.156 0.514 | 0.68 | O9 | 2.50 |
| O1 | 0.88 | 0.278 0.781 0.157 | 0.64 | K1 | 2.03 |
| O17 | 0.88 | 0.815 0.891 0.057 | 0.59 | Na5 | 2.10 |
| O14 | 0.88 | 0.315 0.578 0.657 | 0.61 | Na7 | 1.71 |
| O15 | 0.88 | 0.444 0.062 0.171 | 0.58 | K4 | 2.25 |
| O9 | 0.87 | 0.389 0.219 0.386 | 0.60 | Na3 | 1.75 |
| O4 | 0.87 | 0.463 0.359 0.600 | 0.59 | Na7 | 1.76 |
| O7 | 0.87 | 0.093 0.562 0.957 | 0.64 | Na6 | 1.71 |
| O3 | 0.87 | 0.685 0.734 0.014 | 0.59 | Na5 | 1.81 |
| O16 | 0.87 | 0.222 0.422 0.414 | 0.56 | Na3 | 1.75 |
| O11 | 0.87 | 0.796 0.000 0.400 | 0.59 | Hg6 | 2.36 |
| O5 | 0.87 | 0.889 0.188 0.057 | 0.59 | Na1 | 1.71 |
| O13 | 0.87 | 0.185 0.219 0.243 | 0.62 | Na3 | 1.98 |
| O18 | 0.86 | 0.852 0.125 0.786 | 0.64 | Na2 | 1.68 |
| O6 | 0.86 | 0.426 0.062 0.886 | 0.62 | K4 | 2.10 |
| Tl5 | 0.65 | 0.296 0.719 0.929 | 1.56 | Na6 | 1.84 |
| Ag3 | 0.63 | 0.352 0.766 0.571 | 0.51 | O14 | 1.78 |
| Ag2 | 0.63 | 0.481 0.562 0.771 | 0.53 | O14 | 1.81 |
| Ag5 | 0.63 | 0.685 0.359 0.900 | 0.52 | Ag2 | 2.35 |
| Ag1 | 0.63 | 0.593 0.547 0.029 | 0.53 | O3 | 1.90 |
| Ag7 | 0.63 | 0.630 0.500 0.500 | 0.54 | O4 | 1.88 |
| Ag6 | 0.62 | 0.000 0.594 0.400 | 0.52 | O10 | 1.99 |
| Ag4 | 0.62 | 0.833 0.578 0.629 | 0.52 | Ag7 | 2.46 |
| Hg1 | 0.61 | 0.037 0.891 0.057 | 0.48 | O17 | 1.69 |
| Hg4 | 0.61 | 0.722 0.656 0.871 | 0.50 | O3 | 1.81 |
| Hg3 | 0.61 | 0.019 0.953 0.714 | 0.50 | O12 | 1.70 |
| Hg2 | 0.61 | 0.778 0.562 0.271 | 0.48 | O10 | 1.74 |
| Hg8 | 0.61 | 0.111 0.422 0.886 | 0.48 | O7 | 1.76 |
| Hg6 | 0.60 | 0.778 0.812 0.414 | 0.46 | O11 | 1.76 |
| Hg7 | 0.60 | 0.111 0.703 0.600 | 0.49 | O14 | 2.15 |

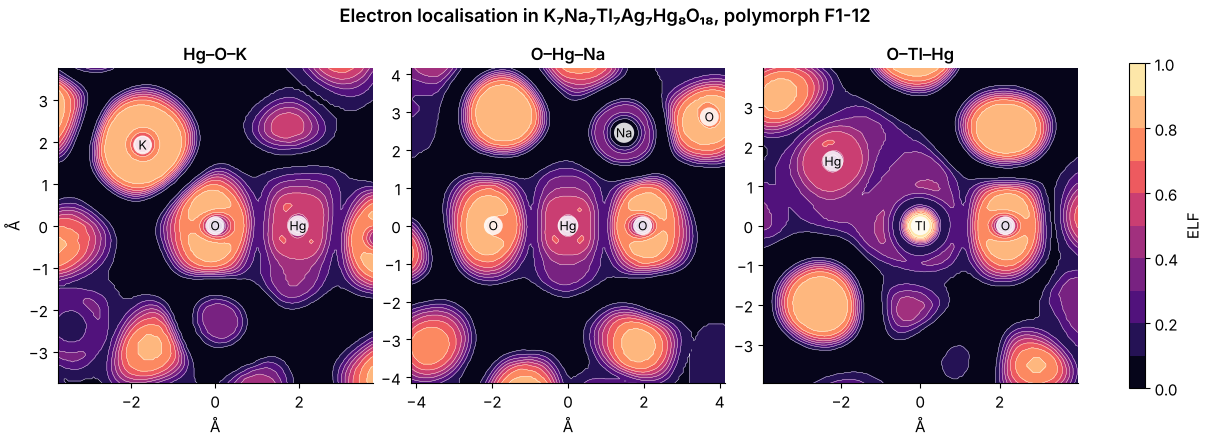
The electron localisation function of the valence electrons in planes through Hg–O–K, O–Hg–Na and O–Tl–Hg. Atoms within 0.35 Å of a plane are labelled, and values inside their cores mean nothing. Any specks or ragged edges where the density is low are numerical noise.

VASP averages an electron's electrostatic energy in the smooth density over a small sphere round each nucleus. Between atoms of one element, a lower energy tends to bind the core electrons more tightly. It isn't a core level, which also feels exchange and correlation, and the true shape of the atom's own shells inside its sphere. So calculated core levels can split by more or less. These are VASP's values in eV, with the atoms in order of atomic number.

```
 average (electrostatic) potential at core
       1-120.0866       2-120.0411       3-120.0555       4-119.7069       5-119.4754
       6-119.1706       7-119.9551       8-120.4094       9-119.8403      10-119.8556
      11-119.5390      12-120.1801      13-119.1856      14-119.9509      15-119.5984
      16-119.6080      17-119.6141      18-119.6287      19 -48.9442      20 -49.3541
      21 -49.2925      22 -49.1496      23 -49.7344      24 -49.5748      25 -49.4206
      26 -83.2649      27 -82.7977      28 -82.7436      29 -82.4956      30 -82.8677
      31 -82.6103      32 -83.3077      33 -96.2738      34 -95.9397      35 -96.3542
      36 -96.6594      37 -96.0991      38 -96.0067      39 -96.2516      40 -97.9030
      41 -97.9422      42 -97.8761      43 -97.4750      44 -97.4878      45 -97.4610
      46 -97.5983      47 -97.4316      48 -55.0759      49 -55.2927      50 -55.4406
      51 -54.7646      52 -54.9422      53 -55.1124      54 -54.8893
```

| Site | Energy at the core (eV) | Below the element's mean (eV) | Madelung potential of the Bader charges (V) | Of the nominal charges (V) |
| --- | --- | --- | --- | --- |
| K1 | -83.265 | +0.40 | -4.85 | -5.16 |
| K2 | -82.798 | -0.07 | -6.32 | -11.30 |
| K3 | -82.744 | -0.13 | -7.87 | -13.71 |
| K4 | -82.496 | -0.37 | -8.32 | -17.11 |
| K5 | -82.868 | 0.00 | -7.12 | -10.69 |
| K6 | -82.610 | -0.26 | -8.40 | -14.92 |
| K7 | -83.308 | +0.44 | -6.25 | -10.62 |
| Na1 | -48.944 | -0.41 | -10.93 | -19.94 |
| Na2 | -49.354 | 0.00 | -10.41 | -20.00 |
| Na3 | -49.292 | -0.06 | -10.02 | -18.37 |
| Na4 | -49.150 | -0.20 | -12.10 | -20.52 |
| Na5 | -49.734 | +0.38 | -10.56 | -17.46 |
| Na6 | -49.575 | +0.22 | -8.51 | -10.45 |
| Na7 | -49.421 | +0.07 | -9.17 | -11.21 |
| Tl1 | -55.076 | 0.00 | -8.20 | -14.33 |
| Tl2 | -55.293 | +0.22 | -7.77 | -11.19 |
| Tl3 | -55.441 | +0.37 | -8.07 | -10.82 |
| Tl4 | -54.765 | -0.31 | -8.33 | -15.00 |
| Tl5 | -54.942 | -0.13 | -6.51 | -12.51 |
| Tl6 | -55.112 | +0.04 | -8.36 | -12.19 |
| Tl7 | -54.889 | -0.18 | -8.76 | -13.26 |
| Ag1 | -96.274 | +0.05 | -0.79 | -3.92 |
| Ag2 | -95.940 | -0.29 | -1.25 | +1.87 |
| Ag3 | -96.354 | +0.13 | -0.77 | +1.52 |
| Ag4 | -96.659 | +0.43 | +1.76 | +7.93 |
| Ag5 | -96.099 | -0.13 | -1.27 | -3.40 |
| Ag6 | -96.007 | -0.22 | -2.68 | -2.21 |
| Ag7 | -96.252 | +0.03 | -0.33 | +3.20 |
| Hg1 | -97.903 | +0.26 | -8.93 | -19.58 |
| Hg2 | -97.942 | +0.30 | -0.56 | -4.00 |
| Hg3 | -97.876 | +0.23 | -9.30 | -15.23 |
| Hg4 | -97.475 | -0.17 | -4.13 | -2.31 |
| Hg5 | -97.488 | -0.16 | +0.54 | -0.11 |
| Hg6 | -97.461 | -0.19 | -1.99 | +1.17 |
| Hg7 | -97.598 | -0.05 | +1.21 | +1.97 |
| Hg8 | -97.432 | -0.22 | -9.16 | -14.20 |
| O1 | -120.087 | +0.31 | +10.12 | +12.78 |
| O2 | -120.041 | +0.27 | +10.55 | +13.73 |
| O3 | -120.055 | +0.28 | +9.11 | +17.05 |
| O4 | -119.707 | -0.07 | +10.56 | +17.72 |
| O5 | -119.475 | -0.30 | +10.06 | +12.89 |
| O6 | -119.171 | -0.60 | +9.05 | +10.58 |
| O7 | -119.955 | +0.18 | +9.97 | +15.03 |
| O8 | -120.409 | +0.64 | +10.79 | +14.02 |
| O9 | -119.840 | +0.07 | +10.40 | +12.51 |
| O10 | -119.856 | +0.08 | +9.17 | +17.02 |
| O11 | -119.539 | -0.23 | +9.74 | +16.94 |
| O12 | -120.180 | +0.41 | +9.60 | +16.42 |
| O13 | -119.186 | -0.59 | +10.44 | +10.71 |
| O14 | -119.951 | +0.18 | +10.69 | +25.41 |
| O15 | -119.598 | -0.17 | +9.71 | +10.56 |
| O16 | -119.608 | -0.16 | +12.15 | +17.75 |
| O17 | -119.614 | -0.16 | +10.17 | +9.82 |
| O18 | -119.629 | -0.14 | +9.85 | +11.99 |

The Madelung potentials are Ewald sums over point charges at the other nuclei. A higher one binds electrons more tightly, but it leaves out the atom's own charge and the shapes of its neighbours, so it need not follow small shifts. Their energy, E = ½ Σ qV, is -3.52 eV per atom with the Bader charges and -8.00 with the nominal ones.

## Thermal expansion and heat capacity of polymorph F1-12

The phonons here are calculated in the learned interatomic potential that was used for the structure search.

A harmonic crystal doesn't expand. A real one does because its frequencies change with strain, so that straining it can lower the phonons' free energy at the cost of some elastic energy. Two routes are taken. The first expands to first order about the static structure, which gives every direction. The second finds the least of the free energy over several volumes, which also gives the bulk modulus against temperature, but it keeps the static shape of the cell at each volume. Neither includes the change of frequency that the phonons' own amplitudes bring.

### Polymorph F1-12

The structure (P1, 54 atoms) was taken from DFT and relaxed again in the learned potential, since phonons need a structure at rest in the forces that are used. Its volume went from 18.993 to 19.003 Å³ per atom, a change of 0.1%, and the furthest that an atom moved within the cell was 0.154 Å. The conventional cell is then a = 8.755, b = 10.700 and c = 11.848 Å, with α = 69.6°, β = 81.4° and γ = 83.1°.

The force constants come from moving each of the 54 atoms of the primitive cell by ±0.02 Å along three axes, in a supercell of 2268 atoms whose shortest repeat is 37.4 Å. On a mesh of 8×6×6 wave vectors, which avoids Γ, the frequencies reach 19.23 THz and average 5.64 THz. The lowest is 0.13 THz, so none is imaginary.

The mesh's modes are spread as follows, per atom of the crystal. Each mode is divided among the elements by their shares of its kinetic energy.

| Frequency (THz) | All | O | Na | K | Ag | Hg | Tl |
| --- | --- | --- | --- | --- | --- | --- | --- |
| 0.00 to 0.64 | 0.0340 | 0.0014 | 0.0007 | 0.0018 | 0.0054 | 0.0170 | 0.0077 |
| 0.64 to 1.28 | 0.2440 | 0.0082 | 0.0032 | 0.0131 | 0.0555 | 0.1146 | 0.0493 |
| 1.28 to 1.92 | 0.3302 | 0.0134 | 0.0049 | 0.0188 | 0.0762 | 0.1227 | 0.0942 |
| 1.92 to 2.56 | 0.2994 | 0.0114 | 0.0047 | 0.0381 | 0.0675 | 0.0885 | 0.0891 |
| 2.56 to 3.21 | 0.2204 | 0.0100 | 0.0066 | 0.0608 | 0.0572 | 0.0393 | 0.0466 |
| 3.21 to 3.85 | 0.2072 | 0.0189 | 0.0188 | 0.0770 | 0.0343 | 0.0230 | 0.0351 |
| 3.85 to 4.49 | 0.2007 | 0.0273 | 0.0319 | 0.0733 | 0.0351 | 0.0113 | 0.0218 |
| 4.49 to 5.13 | 0.1788 | 0.0359 | 0.0385 | 0.0570 | 0.0241 | 0.0060 | 0.0172 |
| 5.13 to 5.77 | 0.1557 | 0.0475 | 0.0533 | 0.0220 | 0.0182 | 0.0058 | 0.0090 |
| 5.77 to 6.41 | 0.1053 | 0.0360 | 0.0550 | 0.0076 | 0.0015 | 0.0019 | 0.0034 |
| 6.41 to 7.05 | 0.0984 | 0.0480 | 0.0389 | 0.0055 | 0.0017 | 0.0018 | 0.0025 |
| 7.05 to 7.69 | 0.0934 | 0.0471 | 0.0371 | 0.0057 | 0.0007 | 0.0011 | 0.0017 |
| 7.69 to 8.33 | 0.0594 | 0.0333 | 0.0226 | 0.0016 | 0.0004 | 0.0005 | 0.0011 |
| 8.33 to 8.98 | 0.1300 | 0.0958 | 0.0288 | 0.0018 | 0.0015 | 0.0007 | 0.0013 |
| 8.98 to 9.62 | 0.1039 | 0.0818 | 0.0181 | 0.0011 | 0.0013 | 0.0005 | 0.0011 |
| 9.62 to 10.26 | 0.0948 | 0.0782 | 0.0112 | 0.0020 | 0.0018 | 0.0009 | 0.0007 |
| 10.26 to 10.90 | 0.0652 | 0.0528 | 0.0089 | 0.0009 | 0.0017 | 0.0002 | 0.0006 |
| 10.90 to 11.54 | 0.0331 | 0.0297 | 0.0017 | 0.0002 | 0.0009 | 0.0001 | 0.0006 |
| 11.54 to 12.18 | 0.0462 | 0.0428 | 0.0013 | 0.0001 | 0.0004 | 0.0003 | 0.0013 |
| 12.18 to 12.82 | 0.0599 | 0.0552 | 0.0008 | 0.0001 | 0.0018 | 0.0014 | 0.0007 |
| 12.82 to 13.46 | 0.0382 | 0.0352 | 0.0004 | 0.0001 | 0.0014 | 0.0005 | 0.0006 |
| 13.46 to 14.10 | 0.0376 | 0.0355 | 0.0003 | 0.0001 | 0.0002 | 0.0001 | 0.0014 |
| 14.10 to 14.75 | 0.0532 | 0.0511 | 0.0006 | 0.0001 | 0.0001 | 0.0002 | 0.0012 |
| 14.75 to 15.39 | 0.0185 | 0.0177 | 0.0001 | 0.0000 | 0.0000 | 0.0001 | 0.0006 |
| 15.39 to 16.03 | 0.0185 | 0.0164 | 0.0000 | 0.0000 | 0.0000 | 0.0020 | 0.0000 |
| 17.31 to 17.95 | 0.0370 | 0.0360 | 0.0003 | 0.0000 | 0.0000 | 0.0007 | 0.0000 |
| 17.95 to 18.59 | 0.0185 | 0.0165 | 0.0002 | 0.0000 | 0.0000 | 0.0018 | 0.0000 |
| 18.59 to 19.23 | 0.0185 | 0.0168 | 0.0000 | 0.0000 | 0.0000 | 0.0016 | 0.0000 |

#### Heat capacity and entropy

With x = hν/kT, a mode adds k·x²eˣ/(eˣ − 1)² to the heat capacity, k[x/(eˣ − 1) − ln(1 − e⁻ˣ)] to the entropy, and hν/2 + kT ln(1 − e⁻ˣ) to the free energy. These are averaged over the mesh, and given per atom. The mean square frequency is 49.79 THz², which corresponds to a Debye temperature of (h/k)·√(5⟨ν²⟩/3) = 437 K.

| T (K) | Free energy (meV) | Energy (meV) | Entropy (k) | Cv (k) | Cv (J/(g K)) |
| --- | --- | --- | --- | --- | --- |
| 0 | 34.96 | 34.96 | 0.0000 | 0.0000 | 0.0000 |
| 30 | 34.65 | 35.59 | 0.3645 | 0.6326 | 0.0629 |
| 40 | 34.24 | 36.24 | 0.5811 | 0.8799 | 0.0875 |
| 50 | 33.64 | 37.10 | 0.8012 | 1.0951 | 0.1089 |
| 75 | 31.34 | 39.94 | 1.3304 | 1.5211 | 0.1513 |
| 100 | 27.95 | 43.57 | 1.8130 | 1.8338 | 0.1824 |
| 125 | 23.56 | 47.78 | 2.2486 | 2.0685 | 0.2058 |
| 150 | 18.29 | 52.44 | 2.6422 | 2.2468 | 0.2235 |
| 200 | 5.39 | 62.69 | 3.3247 | 2.4888 | 0.2476 |
| 250 | −10.21 | 73.75 | 3.8972 | 2.6365 | 0.2623 |
| 300 | −28.08 | 85.33 | 4.3869 | 2.7309 | 0.2717 |
| 350 | −47.92 | 97.24 | 4.8129 | 2.7940 | 0.2780 |
| 400 | −69.48 | 109.38 | 5.1890 | 2.8378 | 0.2823 |
| 450 | −92.58 | 121.68 | 5.5252 | 2.8693 | 0.2854 |
| 500 | −117.05 | 134.09 | 5.8287 | 2.8926 | 0.2878 |
| 600 | −169.62 | 159.17 | 6.3591 | 2.9239 | 0.2909 |
| 700 | −226.42 | 184.45 | 6.8114 | 2.9434 | 0.2928 |
| 800 | −286.85 | 209.88 | 7.2054 | 2.9564 | 0.2941 |
| 900 | −350.47 | 235.39 | 7.5541 | 2.9653 | 0.2950 |
| 1000 | −416.94 | 260.98 | 7.8669 | 2.9718 | 0.2956 |

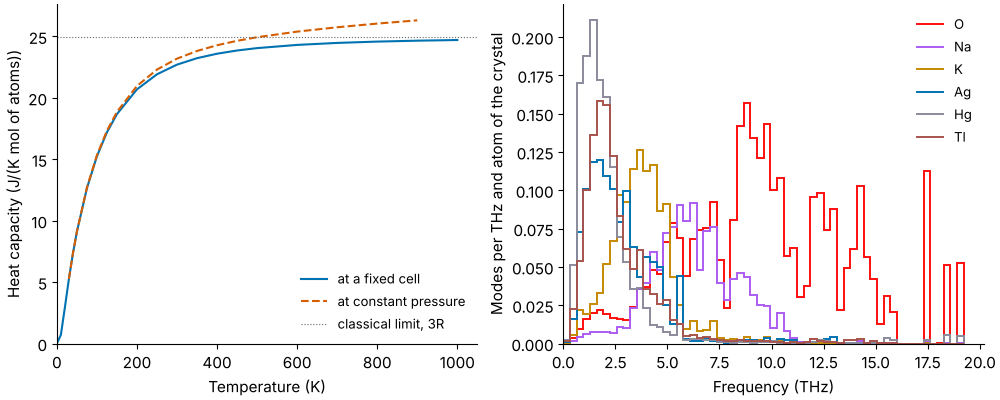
The lattice's heat capacity in F1-12 (left), and the density of the phonons from which it comes, divided among the elements by their shares of each mode's kinetic energy (right). The curve at constant pressure ends before the strain from warming passes 1.7% in the mean or 3% in one direction.

#### Stiffness

The cell was strained by ±0.6% in each of the six Voigt directions, with shears as engineering strains, and its atoms were relaxed each time. x, y and z are the Cartesian axes in which the conventional cell's unit vectors are a = (1.000, 0.000, 0.001), b = (0.120, 0.993, 0.005), c = (0.148, 0.328, 0.933). Stresses are in GPa, and positive in tension.

| Strain | xx | yy | zz | yz | xz | xy | Energy (meV/atom) | Largest shift (Å) |
| --- | --- | --- | --- | --- | --- | --- | --- | --- |
| +xx | 0.320 | 0.163 | 0.158 | −0.016 | −0.007 | 0.032 | 0.114 | 0.028 |
| −xx | −0.333 | −0.173 | −0.167 | 0.016 | 0.006 | −0.030 | 0.117 | 0.024 |
| +yy | 0.162 | 0.401 | 0.201 | −0.031 | 0.003 | 0.016 | 0.143 | 0.032 |
| −yy | −0.173 | −0.420 | −0.209 | 0.031 | −0.003 | −0.013 | 0.148 | 0.027 |
| +zz | 0.159 | 0.199 | 0.295 | −0.022 | −0.024 | 0.006 | 0.104 | 0.027 |
| −zz | −0.166 | −0.211 | −0.304 | 0.022 | 0.024 | −0.004 | 0.107 | 0.027 |
| +yz | −0.017 | −0.032 | −0.023 | 0.118 | 0.013 | 0.003 | 0.041 | 0.012 |
| −yz | 0.015 | 0.029 | 0.021 | −0.119 | −0.013 | −0.003 | 0.041 | 0.012 |
| +xz | −0.007 | 0.002 | −0.024 | 0.013 | 0.100 | −0.004 | 0.035 | 0.014 |
| −xz | 0.004 | −0.004 | 0.023 | −0.013 | −0.101 | 0.005 | 0.035 | 0.014 |
| +xy | 0.031 | 0.012 | 0.005 | 0.003 | −0.004 | 0.101 | 0.036 | 0.015 |
| −xy | −0.032 | −0.017 | −0.004 | −0.003 | 0.005 | −0.099 | 0.034 | 0.014 |

Each column of the stiffness is the difference between two such stresses over 0.012. So C₁₁ = (0.320 − (−0.333))/0.012 = 54.4 GPa. Making the matrix symmetric and giving it the relaxed structure's symmetry changes no entry by more than 0.1 GPa.

| C (GPa) | xx | yy | zz | yz | xz | xy |
| --- | --- | --- | --- | --- | --- | --- |
| xx | 54.4 | 27.9 | 27.1 | −2.7 | −1.0 | 5.2 |
| yy | 27.9 | 68.4 | 34.2 | −5.1 | 0.5 | 2.4 |
| zz | 27.1 | 34.2 | 49.9 | −3.7 | −4.0 | 0.8 |
| yz | −2.7 | −5.1 | −3.7 | 19.7 | 2.2 | 0.5 |
| xz | −1.0 | 0.5 | −4.0 | 2.2 | 16.7 | −0.7 |
| xy | 5.2 | 2.4 | 0.8 | 0.5 | −0.7 | 16.7 |

Its least eigenvalue is 13.5 GPa, so it resists every strain. Its inverse is the compliance S, and one over the sum of S's upper left nine entries is the static bulk modulus under even pressure, 36.7 GPa.

#### Grüneisen parameters

The force constants were calculated again in each of the twelve strained cells. A mode with eigenvector e and angular frequency ω then has γᵢ = −⟨e|∂D/∂εᵢ|e⟩/(2ω²) = −∂ln ω/∂εᵢ, where D is the dynamical matrix, and its volume parameter is the mean of γ along x, y and z. The optical modes at Γ are these. Modes within 0.005 THz share their mean. No separate long-range electric term is added to the phonons, so the splitting of longitudinal from transverse optical modes is missing at Γ and rough near it.

| Mode | THz | Mostly | γ xx | γ yy | γ zz | γ volume |
| --- | --- | --- | --- | --- | --- | --- |
| 4 | 0.69 | Hg 70% | −0.58 | 4.45 | −1.15 | 0.90 |
| 5 | 0.80 | Hg 60% | 1.83 | 2.50 | 0.18 | 1.50 |
| 6 | 0.83 | Hg 63% | 2.34 | 4.13 | 2.86 | 3.11 |
| 7 | 0.88 | Hg 61% | −0.50 | 2.19 | 0.26 | 0.65 |
| 8 | 0.93 | Hg 41% | 0.54 | 1.46 | 2.27 | 1.42 |
| 9 | 0.98 | Hg 44% | −0.21 | 0.56 | 0.26 | 0.20 |
| 10 | 1.00 | Hg 56% | 1.05 | 0.95 | 0.78 | 0.92 |
| 11 | 1.11 | Tl 36% | 0.90 | 1.00 | 1.73 | 1.21 |
| 12 | 1.14 | Hg 52% | 2.67 | 3.86 | −0.41 | 2.04 |
| 13 | 1.19 | Hg 46% | 0.34 | 1.10 | 1.11 | 0.85 |
| 14 | 1.24 | Hg 38% | 1.37 | 1.23 | 1.03 | 1.21 |
| 15 | 1.24 | Hg 33% | 1.37 | 1.23 | 1.03 | 1.21 |
| 16 | 1.33 | Hg 44% | 1.85 | 1.13 | 1.95 | 1.64 |
| 17 | 1.34 | Hg 36% | 0.87 | 0.64 | 1.13 | 0.88 |
| 18 | 1.39 | Hg 46% | 2.35 | 1.47 | −0.16 | 1.22 |
| 19 | 1.41 | Hg 59% | 0.41 | 0.34 | 0.28 | 0.34 |
| 20 | 1.46 | Hg 35% | 1.59 | 0.83 | 1.56 | 1.33 |
| 21 | 1.50 | Tl 39% | 0.85 | 1.29 | 0.48 | 0.87 |
| 22 | 1.51 | Hg 35% | 0.95 | 0.61 | 0.57 | 0.71 |
| 23 | 1.55 | Hg 32% | 1.37 | 1.57 | 0.77 | 1.24 |
| 24 | 1.59 | Hg 51% | 1.33 | 0.64 | 1.30 | 1.09 |
| 25 | 1.63 | Tl 36% | 1.00 | 1.36 | 1.31 | 1.23 |
| 26 | 1.66 | Hg 37% | 0.81 | 1.20 | 1.24 | 1.08 |
| 27 | 1.69 | Hg 36% | 0.86 | 1.39 | 1.10 | 1.12 |
| 28 | 1.74 | Tl 38% | 1.48 | 1.41 | 1.45 | 1.44 |
| 29 | 1.74 | Hg 36% | 1.09 | 0.53 | 0.80 | 0.81 |
| 30 | 1.79 | Tl 38% | 0.50 | 1.27 | 0.53 | 0.77 |
| 31 | 1.86 | Hg 41% | 0.90 | 1.58 | 1.10 | 1.20 |
| 32 | 1.89 | Hg 35% | 2.03 | 1.06 | 0.75 | 1.28 |
| 33 | 1.91 | Tl 32% | 0.86 | 1.33 | 1.29 | 1.16 |
| 34 | 1.94 | Tl 37% | 1.13 | 1.41 | 0.99 | 1.17 |
| 35 | 1.97 | Tl 36% | 1.36 | 2.01 | 0.60 | 1.33 |
| 36 | 2.04 | Tl 40% | 0.99 | 1.16 | 0.93 | 1.03 |
| 37 | 2.06 | Hg 46% | 0.63 | 1.83 | 0.70 | 1.05 |
| 38 | 2.09 | Hg 34% | 1.52 | 2.54 | 1.53 | 1.87 |
| 39 | 2.13 | Ag 34% | 1.33 | 1.33 | 0.73 | 1.13 |
| 40 | 2.16 | Tl 43% | 1.59 | 1.85 | 1.77 | 1.74 |
| 41 | 2.22 | Tl 32% | 1.44 | 1.27 | 1.70 | 1.47 |
| 42 | 2.23 | Ag 32% | 0.81 | 1.08 | 1.05 | 0.98 |
| 43 | 2.26 | Hg 34% | 1.24 | 1.54 | 1.10 | 1.29 |
| 44 | 2.31 | Ag 33% | 1.37 | 2.10 | 1.89 | 1.79 |
| 45 | 2.36 | Tl 50% | 1.01 | 1.75 | 0.84 | 1.20 |
| 46 | 2.39 | Hg 37% | 1.98 | 2.39 | 1.14 | 1.84 |
| 47 | 2.48 | Hg 50% | 1.04 | 1.29 | 1.10 | 1.14 |
| 48 | 2.54 | Hg 27% | 1.33 | 1.63 | 1.57 | 1.51 |
| 49 | 2.56 | Tl 33% | 0.89 | 1.67 | 1.45 | 1.34 |
| 50 | 2.57 | Tl 37% | 1.65 | 1.24 | 0.83 | 1.24 |
| 51 | 2.68 | Ag 37% | 0.68 | 1.62 | 1.02 | 1.10 |
| 52 | 2.74 | Ag 34% | 1.46 | 1.79 | 1.47 | 1.57 |
| 53 | 2.75 | Tl 36% | 1.18 | 1.30 | 0.80 | 1.09 |
| 54 | 2.80 | K 44% | 1.28 | 1.90 | 1.39 | 1.52 |
| 55 | 2.87 | K 38% | 1.94 | 1.26 | 1.17 | 1.46 |
| 56 | 2.91 | Ag 37% | 1.27 | 1.53 | 1.29 | 1.36 |
| 57 | 2.96 | K 33% | 1.99 | 1.54 | 1.69 | 1.74 |
| 58 | 3.04 | K 38% | 1.28 | 1.49 | 1.26 | 1.35 |
| 59 | 3.10 | Ag 35% | 1.50 | 1.01 | 0.88 | 1.13 |
| 60 | 3.11 | K 31% | 1.31 | 1.67 | 1.59 | 1.52 |
| 61 | 3.19 | K 36% | 1.04 | 1.26 | 1.44 | 1.25 |
| 62 | 3.26 | K 48% | 1.12 | 1.29 | 0.94 | 1.12 |
| 63 | 3.31 | Ag 40% | 1.18 | 1.31 | 1.34 | 1.28 |
| 64 | 3.34 | K 54% | 1.41 | 1.74 | 1.07 | 1.41 |
| 65 | 3.44 | K 46% | 0.86 | 1.45 | 1.35 | 1.22 |
| 66 | 3.46 | K 24% | 1.05 | 1.97 | 1.24 | 1.42 |
| 67 | 3.50 | K 26% | 1.21 | 1.51 | 1.26 | 1.33 |
| 68 | 3.61 | K 46% | 1.22 | 1.79 | 0.80 | 1.27 |
| 69 | 3.64 | K 50% | 1.14 | 1.98 | 1.11 | 1.41 |
| 70 | 3.74 | Tl 26% | 1.31 | 1.87 | 1.10 | 1.43 |
| 71 | 3.78 | K 29% | 1.40 | 1.43 | 1.12 | 1.32 |
| 72 | 3.85 | K 43% | 0.73 | 1.20 | 1.32 | 1.08 |
| 73 | 3.88 | Ag 31% | 0.94 | 1.34 | 1.03 | 1.10 |
| 74 | 3.94 | K 51% | 1.10 | 1.31 | 1.01 | 1.14 |
| 75 | 4.03 | K 48% | 1.03 | 1.34 | 1.21 | 1.19 |
| 76 | 4.05 | K 30% | 0.86 | 1.01 | 1.13 | 1.00 |
| 77 | 4.07 | K 33% | 1.03 | 1.24 | 0.81 | 1.03 |
| 78 | 4.12 | K 39% | 1.07 | 1.46 | 1.16 | 1.23 |
| 79 | 4.26 | Ag 35% | 1.62 | 1.12 | 0.83 | 1.19 |
| 80 | 4.30 | K 54% | 1.68 | 1.20 | 0.87 | 1.25 |
| 81 | 4.36 | K 40% | 0.84 | 2.10 | 1.19 | 1.38 |
| 82 | 4.41 | K 42% | 1.37 | 1.99 | 1.56 | 1.64 |
| 83 | 4.44 | Ag 26% | 0.75 | 1.77 | 1.04 | 1.19 |
| 84 | 4.48 | Ag 22% | 0.70 | 1.13 | 0.90 | 0.91 |
| 85 | 4.57 | O 24% | 0.71 | 1.81 | 0.94 | 1.15 |
| 86 | 4.63 | K 36% | 1.52 | 1.17 | 1.02 | 1.24 |
| 87 | 4.71 | K 34% | 0.93 | 1.76 | 1.23 | 1.31 |
| 88 | 4.81 | K 34% | 0.90 | 1.68 | 1.02 | 1.20 |
| 89 | 4.81 | K 32% | 0.88 | 1.59 | 0.86 | 1.11 |
| 90 | 4.88 | Na 37% | 1.05 | 1.64 | 0.90 | 1.19 |
| 91 | 4.93 | K 58% | 1.42 | 1.07 | 0.92 | 1.14 |
| 92 | 5.03 | Na 32% | 0.84 | 1.21 | 0.85 | 0.97 |
| 93 | 5.13 | Na 31% | 0.88 | 1.58 | 0.58 | 1.01 |
| 94 | 5.25 | Na 33% | 0.92 | 1.38 | 0.88 | 1.06 |
| 95 | 5.28 | O 52% | 1.81 | 1.51 | 0.48 | 1.27 |
| 96 | 5.42 | Na 37% | 1.03 | 1.17 | 1.18 | 1.12 |
| 97 | 5.46 | O 31% | 0.76 | 1.21 | 1.06 | 1.01 |
| 98 | 5.48 | Ag 36% | 0.92 | 1.43 | 1.45 | 1.27 |
| 99 | 5.55 | O 34% | 0.86 | 1.55 | 0.89 | 1.10 |
| 100 | 5.65 | Na 60% | 1.03 | 1.55 | 1.88 | 1.48 |
| 101 | 5.69 | Na 46% | 1.07 | 1.33 | 1.23 | 1.21 |
| 102 | 5.87 | Na 66% | 0.87 | 1.13 | 1.05 | 1.01 |
| 103 | 5.92 | Na 45% | 1.73 | 1.66 | 1.21 | 1.53 |
| 104 | 6.13 | Na 59% | 1.08 | 1.41 | 1.30 | 1.26 |
| 105 | 6.17 | Na 45% | 1.41 | 1.40 | 1.24 | 1.35 |
| 106 | 6.23 | O 44% | 0.58 | 0.58 | 1.31 | 0.83 |
| 107 | 6.30 | Na 51% | 0.72 | 0.91 | 1.07 | 0.90 |
| 108 | 6.49 | O 52% | 0.82 | 1.28 | 0.61 | 0.90 |
| 109 | 6.70 | O 55% | 1.14 | 1.36 | 1.20 | 1.23 |
| 110 | 6.77 | Na 53% | 1.03 | 1.26 | 1.18 | 1.16 |
| 111 | 6.89 | O 77% | 0.82 | 0.95 | 0.16 | 0.64 |
| 112 | 6.96 | Na 64% | 0.91 | 1.29 | 1.30 | 1.16 |
| 113 | 7.08 | O 48% | 0.71 | 0.70 | 0.91 | 0.77 |
| 114 | 7.19 | O 54% | 0.97 | 1.39 | 1.59 | 1.32 |
| 115 | 7.25 | O 46% | 0.99 | 1.27 | 1.41 | 1.22 |
| 116 | 7.40 | O 52% | 1.11 | 1.51 | 1.02 | 1.22 |
| 117 | 7.51 | O 51% | 1.00 | 1.49 | 1.40 | 1.30 |
| 118 | 7.77 | Na 50% | 0.97 | 1.00 | 1.18 | 1.05 |
| 119 | 8.02 | O 67% | 1.15 | 1.20 | 0.82 | 1.06 |
| 120 | 8.24 | O 54% | 1.32 | 0.98 | 1.38 | 1.23 |
| 121 | 8.30 | O 67% | 1.50 | 0.94 | 1.43 | 1.29 |
| 122 | 8.43 | O 74% | 1.42 | 1.35 | 0.90 | 1.22 |
| 123 | 8.60 | O 81% | 0.61 | 1.05 | 1.67 | 1.11 |
| 124 | 8.69 | O 71% | 1.15 | 1.20 | 1.21 | 1.18 |
| 125 | 8.71 | O 78% | 1.24 | 1.24 | 0.89 | 1.12 |
| 126 | 8.79 | O 73% | 1.75 | 1.23 | 0.96 | 1.31 |
| 127 | 8.91 | O 75% | 1.16 | 1.71 | 1.85 | 1.57 |
| 128 | 9.03 | O 82% | 1.40 | 1.05 | 1.29 | 1.25 |
| 129 | 9.10 | O 71% | 0.64 | 0.84 | 0.86 | 0.78 |
| 130 | 9.17 | O 81% | 0.85 | 1.12 | 0.97 | 0.98 |
| 131 | 9.25 | O 71% | 1.19 | 0.56 | 1.15 | 0.97 |
| 132 | 9.43 | O 81% | 1.14 | 1.23 | 1.28 | 1.22 |
| 133 | 9.48 | O 84% | 0.60 | 1.45 | 2.07 | 1.37 |
| 134 | 9.63 | O 73% | 1.16 | 0.92 | 1.27 | 1.12 |
| 135 | 9.66 | O 84% | 1.20 | 1.23 | 1.45 | 1.30 |
| 136 | 9.71 | O 82% | 1.39 | 1.41 | 1.10 | 1.30 |
| 137 | 10.04 | O 88% | 0.71 | 1.14 | 1.18 | 1.01 |
| 138 | 10.17 | O 88% | 0.33 | 1.78 | 0.84 | 0.98 |
| 139 | 10.28 | O 79% | 0.71 | 1.06 | 1.03 | 0.93 |
| 140 | 10.37 | O 79% | 0.63 | 1.06 | 0.95 | 0.88 |
| 141 | 10.60 | O 78% | 0.76 | 0.95 | 0.85 | 0.85 |
| 142 | 10.78 | O 83% | 0.69 | 1.07 | 1.08 | 0.95 |
| 143 | 11.02 | O 92% | 0.92 | 0.80 | 0.87 | 0.86 |
| 144 | 11.43 | O 95% | 1.99 | 1.39 | 1.42 | 1.60 |
| 145 | 11.99 | O 94% | 0.55 | 0.66 | 0.54 | 0.58 |
| 146 | 12.11 | O 91% | 0.89 | 1.72 | 1.10 | 1.24 |
| 147 | 12.32 | O 91% | 0.73 | 2.11 | 1.10 | 1.32 |
| 148 | 12.37 | O 94% | 0.78 | 0.58 | 0.96 | 0.77 |
| 149 | 12.58 | O 93% | 0.46 | 1.60 | 0.61 | 0.89 |
| 150 | 12.84 | O 89% | −0.34 | 0.19 | 0.65 | 0.17 |
| 151 | 13.05 | O 93% | 0.84 | 1.49 | 0.92 | 1.08 |
| 152 | 13.37 | O 94% | 1.06 | 0.95 | 0.61 | 0.87 |
| 153 | 13.83 | O 95% | 0.45 | 1.23 | 1.18 | 0.96 |
| 154 | 14.06 | O 95% | 0.84 | 0.92 | 0.88 | 0.88 |
| 155 | 14.24 | O 95% | 0.85 | 0.83 | 0.68 | 0.79 |
| 156 | 14.59 | O 98% | 0.09 | 0.38 | 0.07 | 0.18 |
| 157 | 14.87 | O 96% | 0.54 | 1.26 | 0.94 | 0.91 |
| 158 | 15.61 | O 89% | 0.00 | 0.25 | −0.07 | 0.06 |
| 159 | 17.35 | O 98% | 0.19 | 0.37 | 1.08 | 0.55 |
| 160 | 17.49 | O 96% | 0.65 | −0.27 | 0.30 | 0.23 |
| 161 | 18.27 | O 89% | 0.31 | 0.51 | 1.07 | 0.63 |
| 162 | 18.98 | O 91% | 0.64 | 0.13 | 0.14 | 0.30 |

Over the whole mesh, with the branches numbered by frequency at each wave vector:

| Branch | Range (THz) | Mean γ | Its standard deviation | Heat capacity at 300 K (k) | Mostly |
| --- | --- | --- | --- | --- | --- |
| 1 | 0.13 to 0.61 | 0.26 | 0.79 | 0.999 | Hg 54% |
| 2 | 0.17 to 0.69 | 0.78 | 0.65 | 0.999 | Hg 47% |
| 3 | 0.31 to 0.73 | 0.92 | 0.89 | 0.999 | Hg 52% |
| 4 | 0.68 to 0.80 | 1.43 | 0.73 | 0.999 | Hg 50% |
| 5 | 0.73 to 0.86 | 1.55 | 0.67 | 0.999 | Hg 54% |
| 6 | 0.79 to 0.91 | 1.69 | 0.77 | 0.998 | Hg 53% |
| 7 | 0.85 to 0.96 | 1.47 | 0.60 | 0.998 | Hg 50% |
| 8 | 0.90 to 1.00 | 1.33 | 0.45 | 0.998 | Hg 49% |
| 9 | 0.97 to 1.04 | 1.14 | 0.35 | 0.998 | Hg 49% |
| 10 | 1.00 to 1.08 | 1.09 | 0.30 | 0.998 | Hg 47% |
| 11 | 1.06 to 1.13 | 1.17 | 0.37 | 0.997 | Hg 43% |
| 12 | 1.10 to 1.18 | 1.28 | 0.31 | 0.997 | Hg 42% |
| 13 | 1.14 to 1.22 | 1.27 | 0.26 | 0.997 | Hg 40% |
| 14 | 1.19 to 1.26 | 1.31 | 0.25 | 0.997 | Hg 40% |
| 15 | 1.24 to 1.29 | 1.23 | 0.25 | 0.997 | Hg 43% |
| 16 | 1.27 to 1.34 | 1.19 | 0.25 | 0.996 | Hg 43% |
| 17 | 1.30 to 1.37 | 1.16 | 0.22 | 0.996 | Hg 45% |
| 18 | 1.35 to 1.42 | 1.18 | 0.22 | 0.996 | Hg 43% |
| 19 | 1.38 to 1.44 | 1.09 | 0.26 | 0.996 | Hg 41% |
| 20 | 1.41 to 1.48 | 1.16 | 0.26 | 0.996 | Hg 39% |
| 21 | 1.45 to 1.51 | 1.16 | 0.26 | 0.995 | Hg 40% |
| 22 | 1.48 to 1.56 | 1.05 | 0.25 | 0.995 | Hg 39% |
| 23 | 1.51 to 1.58 | 1.10 | 0.27 | 0.995 | Hg 37% |
| 24 | 1.55 to 1.61 | 1.01 | 0.24 | 0.995 | Hg 39% |
| 25 | 1.59 to 1.65 | 1.06 | 0.22 | 0.994 | Hg 35% |
| 26 | 1.62 to 1.69 | 1.01 | 0.22 | 0.994 | Hg 37% |
| 27 | 1.67 to 1.72 | 1.19 | 0.26 | 0.994 | Hg 33% |
| 28 | 1.70 to 1.76 | 1.18 | 0.27 | 0.994 | Hg 34% |
| 29 | 1.73 to 1.80 | 1.19 | 0.25 | 0.993 | Hg 34% |
| 30 | 1.77 to 1.84 | 1.11 | 0.22 | 0.993 | Tl 33% |
| 31 | 1.81 to 1.88 | 1.15 | 0.17 | 0.993 | Hg 33% |
| 32 | 1.85 to 1.91 | 1.22 | 0.20 | 0.993 | Tl 33% |
| 33 | 1.88 to 1.94 | 1.21 | 0.19 | 0.992 | Tl 32% |
| 34 | 1.92 to 1.97 | 1.27 | 0.20 | 0.992 | Tl 32% |
| 35 | 1.95 to 2.02 | 1.27 | 0.18 | 0.992 | Hg 33% |
| 36 | 1.99 to 2.05 | 1.22 | 0.19 | 0.991 | Hg 33% |
| 37 | 2.02 to 2.09 | 1.31 | 0.20 | 0.991 | Hg 35% |
| 38 | 2.06 to 2.13 | 1.41 | 0.16 | 0.991 | Hg 32% |
| 39 | 2.09 to 2.16 | 1.33 | 0.19 | 0.990 | Hg 32% |
| 40 | 2.13 to 2.19 | 1.34 | 0.20 | 0.990 | Hg 31% |
| 41 | 2.18 to 2.23 | 1.34 | 0.16 | 0.990 | Tl 33% |
| 42 | 2.21 to 2.28 | 1.37 | 0.12 | 0.989 | Tl 31% |
| 43 | 2.25 to 2.32 | 1.35 | 0.15 | 0.989 | Tl 29% |
| 44 | 2.29 to 2.36 | 1.51 | 0.17 | 0.989 | Tl 30% |
| 45 | 2.33 to 2.38 | 1.50 | 0.19 | 0.988 | Tl 28% |
| 46 | 2.38 to 2.43 | 1.34 | 0.14 | 0.988 | Tl 29% |
| 47 | 2.40 to 2.48 | 1.29 | 0.16 | 0.987 | Tl 30% |
| 48 | 2.46 to 2.54 | 1.20 | 0.11 | 0.987 | Hg 29% |
| 49 | 2.49 to 2.58 | 1.19 | 0.15 | 0.986 | Hg 29% |
| 50 | 2.55 to 2.64 | 1.30 | 0.15 | 0.986 | Tl 25% |
| 51 | 2.59 to 2.70 | 1.36 | 0.16 | 0.985 | Tl 26% |
| 52 | 2.65 to 2.75 | 1.31 | 0.15 | 0.985 | Tl 29% |
| 53 | 2.71 to 2.80 | 1.48 | 0.15 | 0.984 | K 30% |
| 54 | 2.77 to 2.84 | 1.32 | 0.18 | 0.983 | K 36% |
| 55 | 2.81 to 2.87 | 1.35 | 0.17 | 0.983 | K 33% |
| 56 | 2.85 to 2.94 | 1.39 | 0.14 | 0.982 | Ag 33% |
| 57 | 2.90 to 3.00 | 1.61 | 0.16 | 0.982 | Ag 34% |
| 58 | 3.00 to 3.08 | 1.42 | 0.14 | 0.981 | Ag 30% |
| 59 | 3.06 to 3.11 | 1.37 | 0.10 | 0.980 | Ag 29% |
| 60 | 3.11 to 3.17 | 1.31 | 0.16 | 0.979 | K 32% |
| 61 | 3.15 to 3.23 | 1.29 | 0.19 | 0.979 | K 36% |
| 62 | 3.19 to 3.28 | 1.18 | 0.10 | 0.978 | K 41% |
| 63 | 3.24 to 3.35 | 1.22 | 0.08 | 0.977 | K 36% |
| 64 | 3.32 to 3.42 | 1.26 | 0.10 | 0.976 | K 35% |
| 65 | 3.39 to 3.46 | 1.26 | 0.10 | 0.975 | K 36% |
| 66 | 3.45 to 3.50 | 1.29 | 0.08 | 0.975 | K 35% |
| 67 | 3.50 to 3.56 | 1.28 | 0.08 | 0.974 | K 40% |
| 68 | 3.55 to 3.62 | 1.31 | 0.07 | 0.973 | K 40% |
| 69 | 3.59 to 3.67 | 1.34 | 0.08 | 0.972 | K 47% |
| 70 | 3.63 to 3.75 | 1.35 | 0.09 | 0.971 | K 34% |
| 71 | 3.69 to 3.80 | 1.24 | 0.10 | 0.971 | K 32% |
| 72 | 3.75 to 3.85 | 1.24 | 0.12 | 0.970 | K 33% |
| 73 | 3.82 to 3.92 | 1.13 | 0.10 | 0.969 | K 35% |
| 74 | 3.88 to 3.96 | 1.14 | 0.10 | 0.968 | K 33% |
| 75 | 3.95 to 4.04 | 1.12 | 0.10 | 0.967 | K 39% |
| 76 | 4.01 to 4.09 | 1.21 | 0.09 | 0.966 | K 43% |
| 77 | 4.06 to 4.15 | 1.11 | 0.08 | 0.965 | K 33% |
| 78 | 4.11 to 4.23 | 1.13 | 0.08 | 0.964 | K 40% |
| 79 | 4.21 to 4.31 | 1.16 | 0.11 | 0.962 | K 34% |
| 80 | 4.26 to 4.35 | 1.21 | 0.13 | 0.961 | K 35% |
| 81 | 4.30 to 4.39 | 1.24 | 0.15 | 0.961 | K 40% |
| 82 | 4.36 to 4.44 | 1.28 | 0.13 | 0.960 | K 40% |
| 83 | 4.42 to 4.52 | 1.18 | 0.13 | 0.959 | K 31% |
| 84 | 4.47 to 4.58 | 1.20 | 0.11 | 0.957 | K 33% |
| 85 | 4.57 to 4.65 | 1.20 | 0.11 | 0.956 | K 32% |
| 86 | 4.61 to 4.73 | 1.13 | 0.11 | 0.955 | K 31% |
| 87 | 4.70 to 4.80 | 1.20 | 0.08 | 0.953 | K 35% |
| 88 | 4.75 to 4.85 | 1.19 | 0.09 | 0.952 | Na 27% |
| 89 | 4.83 to 4.90 | 1.22 | 0.08 | 0.951 | K 27% |
| 90 | 4.87 to 4.96 | 1.26 | 0.08 | 0.950 | K 47% |
| 91 | 4.93 to 5.04 | 1.12 | 0.13 | 0.948 | K 31% |
| 92 | 5.00 to 5.09 | 1.11 | 0.17 | 0.947 | Na 27% |
| 93 | 5.09 to 5.16 | 1.15 | 0.14 | 0.946 | Na 31% |
| 94 | 5.15 to 5.26 | 1.11 | 0.13 | 0.945 | O 32% |
| 95 | 5.23 to 5.36 | 1.20 | 0.10 | 0.943 | O 36% |
| 96 | 5.31 to 5.44 | 1.16 | 0.11 | 0.940 | Na 39% |
| 97 | 5.40 to 5.49 | 0.98 | 0.11 | 0.939 | O 42% |
| 98 | 5.48 to 5.54 | 1.13 | 0.06 | 0.938 | Ag 27% |
| 99 | 5.51 to 5.58 | 1.17 | 0.08 | 0.937 | O 27% |
| 100 | 5.56 to 5.66 | 1.24 | 0.13 | 0.935 | Na 44% |
| 101 | 5.65 to 5.74 | 1.34 | 0.12 | 0.934 | Na 51% |
| 102 | 5.79 to 5.92 | 1.15 | 0.11 | 0.930 | Na 58% |
| 103 | 5.91 to 5.96 | 1.35 | 0.10 | 0.928 | Na 55% |
| 104 | 6.05 to 6.14 | 1.51 | 0.07 | 0.924 | Na 52% |
| 105 | 6.13 to 6.25 | 1.05 | 0.18 | 0.922 | Na 52% |
| 106 | 6.22 to 6.32 | 0.95 | 0.14 | 0.920 | Na 52% |
| 107 | 6.30 to 6.47 | 0.92 | 0.05 | 0.917 | O 43% |
| 108 | 6.48 to 6.56 | 0.95 | 0.07 | 0.914 | O 55% |
| 109 | 6.58 to 6.71 | 1.09 | 0.11 | 0.911 | O 57% |
| 110 | 6.72 to 6.83 | 1.18 | 0.07 | 0.908 | Na 52% |
| 111 | 6.86 to 6.95 | 0.93 | 0.12 | 0.904 | O 50% |
| 112 | 6.91 to 7.00 | 0.95 | 0.13 | 0.903 | O 47% |
| 113 | 7.07 to 7.17 | 0.90 | 0.08 | 0.899 | O 47% |
| 114 | 7.15 to 7.25 | 1.20 | 0.16 | 0.896 | O 49% |
| 115 | 7.24 to 7.34 | 1.23 | 0.18 | 0.894 | O 51% |
| 116 | 7.33 to 7.45 | 1.24 | 0.06 | 0.891 | O 49% |
| 117 | 7.45 to 7.56 | 1.29 | 0.08 | 0.888 | O 57% |
| 118 | 7.68 to 7.84 | 1.02 | 0.03 | 0.881 | Na 51% |
| 119 | 8.01 to 8.11 | 1.10 | 0.02 | 0.873 | O 65% |
| 120 | 8.11 to 8.26 | 1.34 | 0.04 | 0.868 | O 60% |
| 121 | 8.29 to 8.47 | 1.14 | 0.08 | 0.863 | O 64% |
| 122 | 8.44 to 8.55 | 1.16 | 0.05 | 0.859 | O 73% |
| 123 | 8.54 to 8.64 | 1.13 | 0.06 | 0.857 | O 78% |
| 124 | 8.62 to 8.71 | 1.20 | 0.07 | 0.855 | O 75% |
| 125 | 8.70 to 8.81 | 1.49 | 0.19 | 0.851 | O 73% |
| 126 | 8.78 to 8.88 | 1.25 | 0.12 | 0.849 | O 74% |
| 127 | 8.88 to 8.97 | 1.31 | 0.14 | 0.846 | O 76% |
| 128 | 8.94 to 9.07 | 1.14 | 0.10 | 0.843 | O 77% |
| 129 | 9.00 to 9.15 | 1.02 | 0.09 | 0.841 | O 80% |
| 130 | 9.15 to 9.30 | 1.05 | 0.09 | 0.837 | O 76% |
| 131 | 9.25 to 9.38 | 1.06 | 0.14 | 0.834 | O 78% |
| 132 | 9.36 to 9.51 | 1.13 | 0.07 | 0.829 | O 80% |
| 133 | 9.48 to 9.67 | 1.23 | 0.06 | 0.826 | O 82% |
| 134 | 9.60 to 9.76 | 1.34 | 0.07 | 0.822 | O 81% |
| 135 | 9.67 to 9.84 | 1.21 | 0.08 | 0.819 | O 79% |
| 136 | 9.72 to 9.95 | 1.12 | 0.10 | 0.816 | O 80% |
| 137 | 9.94 to 10.15 | 1.15 | 0.10 | 0.810 | O 84% |
| 138 | 10.17 to 10.25 | 0.95 | 0.07 | 0.805 | O 88% |
| 139 | 10.29 to 10.39 | 0.93 | 0.05 | 0.800 | O 79% |
| 140 | 10.37 to 10.57 | 0.86 | 0.08 | 0.796 | O 80% |
| 141 | 10.53 to 10.70 | 0.83 | 0.08 | 0.791 | O 84% |
| 142 | 10.69 to 11.01 | 0.88 | 0.08 | 0.782 | O 83% |
| 143 | 11.03 to 11.27 | 0.85 | 0.06 | 0.771 | O 91% |
| 144 | 11.44 to 11.79 | 1.41 | 0.17 | 0.758 | O 94% |
| 145 | 11.96 to 12.03 | 0.76 | 0.12 | 0.742 | O 93% |
| 146 | 12.12 to 12.22 | 1.13 | 0.10 | 0.736 | O 92% |
| 147 | 12.26 to 12.37 | 0.99 | 0.15 | 0.731 | O 92% |
| 148 | 12.37 to 12.63 | 0.93 | 0.09 | 0.725 | O 93% |
| 149 | 12.58 to 12.83 | 0.66 | 0.23 | 0.715 | O 92% |
| 150 | 12.80 to 13.11 | 0.63 | 0.26 | 0.710 | O 92% |
| 151 | 12.92 to 13.29 | 0.84 | 0.13 | 0.702 | O 93% |
| 152 | 13.38 to 13.77 | 0.86 | 0.06 | 0.686 | O 94% |
| 153 | 13.83 to 14.00 | 0.97 | 0.04 | 0.672 | O 95% |
| 154 | 14.05 to 14.23 | 0.92 | 0.11 | 0.664 | O 95% |
| 155 | 14.23 to 14.37 | 0.81 | 0.08 | 0.659 | O 95% |
| 156 | 14.50 to 14.62 | 0.17 | 0.05 | 0.648 | O 98% |
| 157 | 14.87 to 15.24 | 0.89 | 0.03 | 0.632 | O 95% |
| 158 | 15.62 to 15.84 | 0.08 | 0.02 | 0.606 | O 89% |
| 159 | 17.33 to 17.37 | 0.55 | 0.01 | 0.546 | O 98% |
| 160 | 17.49 to 17.55 | 0.23 | 0.01 | 0.540 | O 96% |
| 161 | 18.27 to 18.47 | 0.62 | 0.00 | 0.511 | O 89% |
| 162 | 18.99 to 19.23 | 0.30 | 0.01 | 0.484 | O 91% |

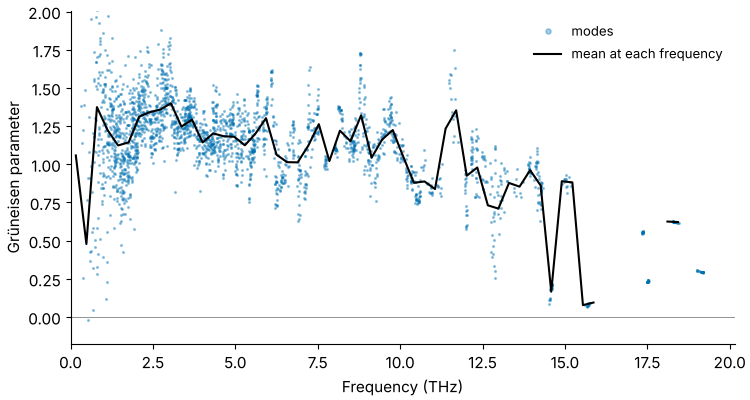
The volume Grüneisen parameters of 2,500 modes of F1-12 picked at random from the mesh, of which 33 lie outside the plot. A positive one softens as the crystal swells. Modes with a negative one hold 0.5% of the heat capacity at 300 K.

#### Expansion to first order

Warming at a fixed cell builds up a thermal pressure, positive in compression, whose slope with temperature is Σ c·γᵢ/V over the modes, where c is a mode's heat capacity. Letting the cell yield turns that into α = S·Σ c·γ/V. At 300 K, Cv = 2.7309 k per atom and V = 19.003 Å³ per atom, so Cv/V = 1.9841 MPa/K.

| Direction | γ, weighted by heat capacity | Thermal pressure's slope (MPa/K) | α (10⁻⁶/K) |
| --- | --- | --- | --- |
| xx | 1.056 | 2.094 | 18.09 |
| yy | 1.375 | 2.727 | 24.77 |
| zz | 1.052 | 2.088 | 16.65 |
| yz | −0.010 | −0.021 | 9.69 |
| xz | 0.068 | 0.136 | 11.22 |
| xy | 0.089 | 0.177 | 0.76 |

The first three add up to a volume coefficient of 59.5×10⁻⁶/K, and the shears are engineering strains. The tensor's principal values are 10.8, 20.7, 27.9×10⁻⁶/K. Zero-point motion alone swells the static cell by 0.76% in volume. The heat capacity at constant pressure adds T·V·α·C·α, which is 0.0585 k per atom at 300 K.

| T (K) | γ = αBV/Cv | α along a (10⁻⁶/K) | along b | along c | α volume | Volume over the static one (%) | Cp (J/(K mol of atoms)) |
| --- | --- | --- | --- | --- | --- | --- | --- |
| 30 | 1.162 | 4.80 | 8.21 | 4.13 | 14.54 | 0.781 | 5.263 |
| 40 | 1.177 | 6.94 | 10.60 | 6.27 | 20.49 | 0.798 | 7.324 |
| 50 | 1.180 | 8.65 | 12.65 | 8.17 | 25.55 | 0.822 | 9.121 |
| 75 | 1.172 | 11.68 | 16.44 | 11.97 | 35.25 | 0.898 | 12.691 |
| 100 | 1.159 | 13.64 | 18.92 | 14.76 | 42.05 | 0.995 | 15.329 |
| 125 | 1.147 | 14.97 | 20.63 | 16.80 | 46.94 | 1.107 | 17.327 |
| 150 | 1.137 | 15.90 | 21.85 | 18.30 | 50.51 | 1.229 | 18.857 |
| 200 | 1.120 | 17.05 | 23.40 | 20.26 | 55.14 | 1.494 | 20.972 |
| 250 | 1.109 | 17.70 | 24.29 | 21.40 | 57.84 | 1.777 | 22.304 |
| 300 | 1.102 | 18.10 | 24.83 | 22.11 | 59.51 | 2.071 | 23.193 |
| 350 | 1.097 | 18.36 | 25.18 | 22.57 | 60.61 | 2.371 | 23.819 |
| 400 | 1.093 | 18.54 | 25.41 | 22.89 | 61.36 | 2.676 | 24.283 |
| 450 | 1.091 | 18.66 | 25.58 | 23.12 | 61.89 | 2.985 | 24.644 |
| 500 | 1.089 | 18.75 | 25.70 | 23.28 | 62.29 | 3.295 | 24.936 |
| 600 | 1.086 | 18.87 | 25.86 | 23.51 | 62.81 | 3.921 | 25.392 |
| 700 | 1.084 | 18.95 | 25.96 | 23.64 | 63.13 | 4.551 | 25.747 |
| 800 | 1.083 | 19.00 | 26.03 | 23.73 | 63.35 | 5.183 | 26.046 |
| 900 | 1.083 | 19.03 | 26.07 | 23.80 | 63.50 | 5.817 | 26.312 |

Under 30 K the mesh is too coarse for the few modes that count. By 1000 K the strain from warming has passed 1.7% in the mean or 3% in one direction, and a theory of first order gives no value.

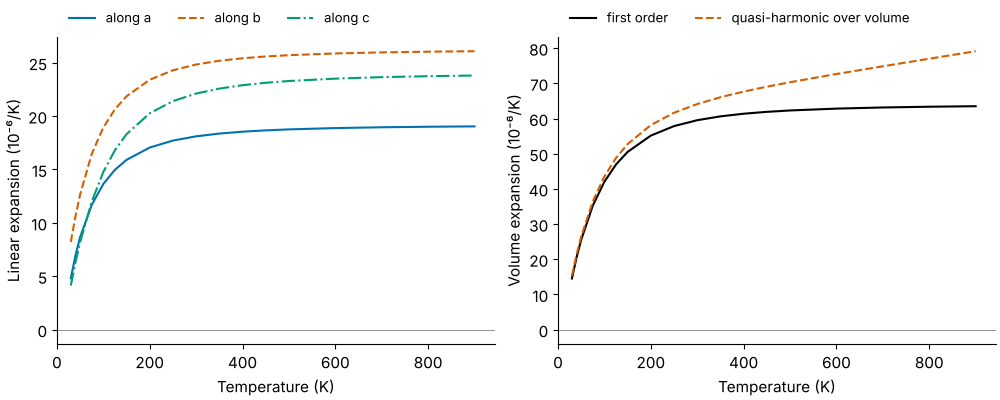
The coefficients of thermal expansion of F1-12, along the conventional cell's axes to first order (left) and of its volume (right). The first-order curves end before the strain from warming passes 1.7% in the mean or 3% in one direction. The quasi-harmonic curve ends where its least free energy leaves the volumes in the fit, or at 1,000 K.

#### The quasi-harmonic approximation over volume

At each of these volumes the cell's shape and the atoms were relaxed in the static potential, and the phonons were calculated again. Energies are in meV per atom, the static one being measured from the static minimum.

| Change (%) | Volume (Å³/atom) | Static energy | Static pressure (GPa) | Lowest mode (THz) | Mean (THz) | Phonons' free energy at 0 K | 300 K | 600 K | 900 K | In the fit |
| --- | --- | --- | --- | --- | --- | --- | --- | --- | --- | --- |
| −3.5 | 18.338 | 2.89 | 1.450 | 0.14 | 5.834 | 36.19 | −24.81 | −163.45 | −341.31 | yes |
| −2.0 | 18.623 | 0.91 | 0.788 | 0.14 | 5.746 | 35.65 | −26.20 | −166.07 | −345.20 | yes |
| −1.0 | 18.813 | 0.22 | 0.381 | 0.13 | 5.690 | 35.30 | −27.12 | −167.80 | −347.77 | yes |
| 0.0 | 19.003 | 0.00 | 0.000 | 0.14 | 5.635 | 34.96 | −28.08 | −169.62 | −350.47 | yes |
| 1.0 | 19.193 | 0.21 | −0.354 | 0.13 | 5.582 | 34.63 | −28.98 | −171.33 | −353.00 | yes |
| 2.0 | 19.383 | 0.83 | −0.686 | 0.13 | 5.531 | 34.31 | −29.82 | −172.93 | −355.37 | yes |
| 3.5 | 19.668 | 2.46 | −1.141 | 0.13 | 5.459 | 33.86 | −31.08 | −175.33 | −358.94 | yes |
| 5.0 | 19.953 | 4.86 | −1.546 | 0.13 | 5.389 | 33.43 | −32.36 | −177.77 | −362.57 | yes |
| 7.0 | 20.334 | 9.08 | −1.990 | 0.12 | 5.309 | 32.93 | −34.03 | −180.97 | −367.33 | yes |
| 9.5 | 20.809 | 15.58 | −2.328 | 0.06 | 5.250 | 32.57 | −35.54 | −183.91 | −371.70 | no |

Modes that are imaginary or under 0.1 THz are left out of the sums, and take their entropy with them. So the fit uses the longest run of volumes round the static one in which a real lowest mode keeps a third of its frequency, the share that is left out changes by under 0.05%, the cell relaxed, and the results lie on smooth curves.

The static energy is fitted by a third-order Birch–Murnaghan curve, which gives the calculated pressures within 0.03 GPa, and the phonons' free energy by a parabola, which misses it at 300 K by at most 0.036 meV per atom. Their sum F is least at the equilibrium volume. There B = V·∂²F/∂V², α = (∂s/∂V)/B with s the entropy, and Cp = Cv + T·V·B·α².

| T (K) | Volume (Å³/atom) | B (GPa) | α volume (10⁻⁶/K) | The same to first order | Cp (J/(K mol of atoms)) |
| --- | --- | --- | --- | --- | --- |
| 0 | 19.1473 | 36.1 | 0.0 | 0.0 | 0.000 |
| 50 | 19.1588 | 35.9 | 26.5 | 25.6 | 9.198 |
| 75 | 19.1742 | 35.7 | 36.4 | 35.2 | 12.778 |
| 100 | 19.1937 | 35.4 | 43.6 | 42.0 | 15.420 |
| 125 | 19.2157 | 35.2 | 48.8 | 46.9 | 17.417 |
| 150 | 19.2401 | 34.9 | 52.7 | 50.5 | 18.944 |
| 200 | 19.2940 | 34.4 | 58.1 | 55.1 | 21.050 |
| 250 | 19.3518 | 33.9 | 61.6 | 57.8 | 22.373 |
| 300 | 19.4127 | 33.3 | 64.1 | 59.5 | 23.256 |
| 350 | 19.4760 | 32.8 | 66.0 | 60.6 | 23.879 |
| 400 | 19.5414 | 32.2 | 67.6 | 61.4 | 24.345 |
| 450 | 19.6082 | 31.7 | 69.0 | 61.9 | 24.709 |
| 500 | 19.6766 | 31.1 | 70.3 | 62.3 | 25.008 |
| 600 | 19.8177 | 30.1 | 72.6 | 62.8 | 25.486 |
| 700 | 19.9644 | 29.0 | 74.8 | 63.1 | 25.875 |
| 800 | 20.1166 | 28.0 | 77.0 | 63.3 | 26.217 |
| 900 | 20.2742 | 27.0 | 79.1 | 63.5 | 26.537 |

By 1000 K the least free energy has left the volumes in the fit, and no value is given.

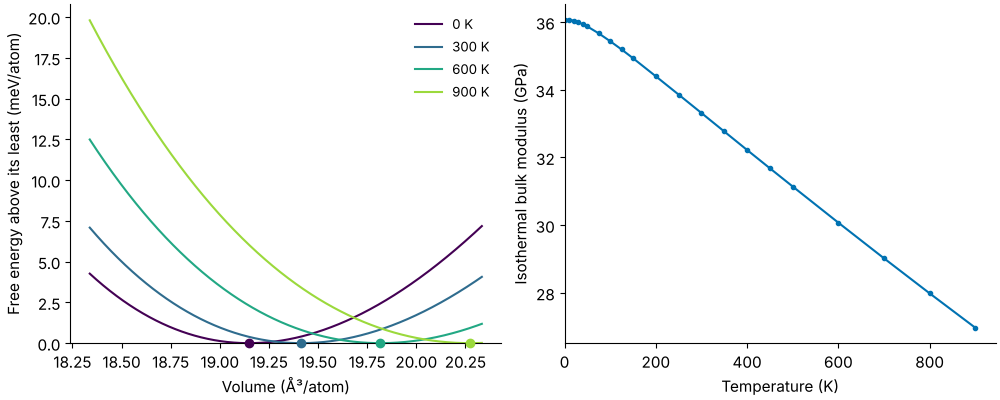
The fitted quasi-harmonic free energy of F1-12 against volume, each curve measured from its own lowest value, with a dot on each minimum that lies inside the range (left). The bulk modulus is the curvature at the minimum (right).

#### Error bars

The first-order calculation was repeated with a supercell of 864 atoms, a mesh of 6×4×4 and strains of ±1.0%. Its lowest mode is 0.21 THz. At 300 K the two runs give the following.

| Run | α along a (10⁻⁶/K) | along b | along c | α volume | γ = αBV/Cv | Static B (GPa) | Cp (J/(K mol of atoms)) | Entropy (J/(K mol of atoms)) |
| --- | --- | --- | --- | --- | --- | --- | --- | --- |
| Main | 18.10 | 24.83 | 22.11 | 59.51 | 1.10 | 36.73 | 23.19 | 36.47 |
| Repeated | 23.14 | 23.30 | 20.95 | 61.52 | 1.14 | 36.76 | 23.21 | 36.48 |

The fit over volume was repeated without an outer volume.

| Fit | B (GPa) | α volume (10⁻⁶/K) |
| --- | --- | --- |
| All volumes | 33.31 | 64.11 |
| Without the smallest | 33.38 | 63.99 |
| Without the largest | 33.76 | 62.74 |

| Value | Source | Arithmetic | Change |
| --- | --- | --- | --- |
| Volume expansion, first order (10⁻⁶/K) | supercell, mesh and strain | 61.52 − 59.51 | 2.01 |
| Volume expansion, first order (10⁻⁶/K) | the two theories | 64.11 − 59.51 | 4.60 |
| Volume expansion, quasi-harmonic over volume (10⁻⁶/K) | the two theories | 59.51 − 64.11 | −4.60 |
| Volume expansion, quasi-harmonic over volume (10⁻⁶/K) | the fit's range | 62.74 − 64.11 | −1.37 |
| Grüneisen parameter, αBV/Cv | supercell, mesh and strain | 1.14 − 1.10 | 0.04 |
| Grüneisen parameter, αBV/Cv | the two theories | 4.60 × 0.0185, which is BV/Cv in 10⁶ K | 0.09 |
| Cp (J/(K mol of atoms)) | supercell, mesh and strain | 23.21 − 23.19 | 0.02 |
| Cp (J/(K mol of atoms)) | the expansion's bar | 2 × 5.02/59.51 × 0.49, which is Cp − Cv | 0.08 |
| Vibrational entropy (J/(K mol of atoms)) | supercell, mesh and strain | 36.48 − 36.47 | 0.01 |
| Static bulk modulus (GPa) | supercell, mesh and strain | 36.76 − 36.73 | 0.03 |
| Bulk modulus, quasi-harmonic over volume (GPa) | the fit's range | 33.76 − 33.31 | 0.45 |

A value's bar is the root of the sum of the squares of its changes, and at least one in the last place that is printed.

### The polymorph's values

| At 300 K | Value | Error bar | The bar covers |
| --- | --- | --- | --- |
| Volume expansion, first order (10⁻⁶/K) | 59.5 | ±5.0 | supercell, mesh and strain; the two theories |
| Volume expansion, quasi-harmonic over volume (10⁻⁶/K) | 64.1 | ±4.8 | the two theories; the fit's range |
| Grüneisen parameter, αBV/Cv | 1.10 | ±0.10 | supercell, mesh and strain; the two theories |
| Cp (J/(K mol of atoms)) | 23.19 | ±0.08 | supercell, mesh and strain; the expansion's bar |
| Vibrational entropy (J/(K mol of atoms)) | 36.47 | ±0.01 | supercell, mesh and strain |
| Static bulk modulus (GPa) | 36.7 | ±0.1 | supercell, mesh and strain |
| Bulk modulus, quasi-harmonic over volume (GPa) | 33.3 | ±0.5 | the fit's range |
| Cp (J/(g K)) | 0.278 | ±0.001 | supercell, mesh and strain; the expansion's bar |
| Debye temperature of the hot limit, from the mean square frequency (K) | 437 | not calculated | nothing |

The linear expansion of F1-12 at 300 K, to first order and in 10⁻⁶/K, is:

| Run | Along a | Along b | Along c | Least principal value | Middle | Greatest |
| --- | --- | --- | --- | --- | --- | --- |
| Main | 18.1 | 24.8 | 22.1 | 10.8 | 20.7 | 27.9 |
| Repeated with other settings | 23.1 | 23.3 | 20.9 | 10.4 | 23.9 | 27.2 |

As a test, six supercells were drawn from the harmonic phonons' own distribution of displacements, with zero-point motion. This is the rms force that the harmonic constants miss in them, as a share of the whole, at the first of 100, 300 and 600 K where it passes 40%. The test's supercell is smaller than the phonons', and has harmonic constants of its own. A large share need not shift an element's mean frequency much.

| T (K) | All atoms of F1-12 | O | Na | K | Ag | Hg | Tl |
| --- | --- | --- | --- | --- | --- | --- | --- |
| 600 | 48% | 45% | 44% | 53% | 63% | 46% | 39% |

No bar covers anharmonicity beyond the quasi-harmonic level or the functional's error. In F1-12 48% of the rms force at 600 K isn't harmonic, so its values at that temperature and above are rough. No separate long-range electric term is added to the phonons, so the splitting of longitudinal from transverse optical modes is missing at Γ and rough near it. Values above room temperature assume that the phase survives.

## Thermal conductivity of the lattice of polymorph F1-12

The phonons here are calculated in the learned interatomic potential that was used for the structure search.

Phonons carry heat in two ways. Each mode travels as a particle until it is scattered, which gives κ = Σ c·v·v·τ/V from its heat capacity c, group velocity v and lifetime τ. Where branches lie closer together than their widths, heat also passes between them like a wave. That second part, the coherence, comes from the terms of the Green–Kubo formula that join two different branches at one wave vector, each weighted by a Lorentzian of their difference in frequency with the sum of their widths. It is negligible in simple crystals, but its share grows with temperature, and it can dominate in large or soft cells. Both need the modes' widths, and so the cubic part of the energy.

### Polymorph F1-12

The structure (54 atoms in the primitive cell) is at rest in the potential, and its harmonic constants come from a supercell of 2268 atoms.

#### How anharmonic it is

Six supercells were drawn at each temperature from the harmonic phonons' own distribution of displacements, with zero-point motion and without modes under 0.3 THz. The measure is the rms of the force that the harmonic constants miss, over the rms of the whole force. The test's supercell is smaller than the phonons', and has harmonic constants of its own. Perturbation theory is taken here to be rough where that passes 0.4.

| T (K) | All atoms | O | Na | K | Ag | Hg | Tl |
| --- | --- | --- | --- | --- | --- | --- | --- |
| 100 | 0.214 | 0.203 | 0.230 | 0.283 | 0.247 | 0.211 | 0.203 |
| 300 | 0.325 | 0.321 | 0.353 | 0.372 | 0.390 | 0.294 | 0.288 |
| 600 | 0.477 | 0.448 | 0.442 | 0.527 | 0.633 | 0.464 | 0.388 |

#### Third-order force constants

Each atom of the primitive cell was moved by ±0.03 Å along each axis, together with each atom within 5.95 Å of it, in a supercell of 108 atoms. That took 89,424 supercells. From the force F on a third atom, Φ = −[F(+,+) − F(+,−) − F(−,+) + F(−,−)]/(4h²), where h is the step. The constants were kept for the 61,884 ordered sets of three atoms, the first in the primitive cell, that all lie within that range of one another. They should not depend on the order of the three, and averaging over the orders changed them by 1.61%. They should also sum to zero over any one atom, since moving the whole crystal costs nothing. The cut-off breaks that rule slightly, and restoring it changed them by 1.01%.

#### Widths

A mode decays into two others, or merges with one, at a rate given by the golden rule, and its width is that rate over 2π. The sum runs over a mesh of 80 wave vectors, of which 42 are distinct, with tetrahedra for the conservation of energy. Natural isotopes add a width that doesn't depend on temperature. Widths here are full widths in THz, and a lifetime is τ = 1/(2π × width). These are the optical modes at Γ. The rule fails for a mode that is wider than its frequency, and overstates the isotopes' width in a flat branch. No separate long-range electric term is added to the phonons, so the splitting of longitudinal from transverse optical modes is missing at Γ and rough near it.

| Mode | THz | Width at 100 K | 300 K | 600 K | From isotopes | Lifetime at 300 K (ps) |
| --- | --- | --- | --- | --- | --- | --- |
| 4 | 0.69 | 0.0441 | 0.1410 | 0.2841 | 0.0000 | 1.13 |
| 5 | 0.80 | 0.0299 | 0.0961 | 0.1939 | 0.0000 | 1.65 |
| 6 | 0.83 | 0.0298 | 0.0966 | 0.1951 | 0.0001 | 1.65 |
| 7 | 0.88 | 0.0295 | 0.0947 | 0.1910 | 0.0001 | 1.68 |
| 8 | 0.93 | 0.0368 | 0.1195 | 0.2416 | 0.0001 | 1.33 |
| 9 | 0.98 | 0.0236 | 0.0768 | 0.1552 | 0.0000 | 2.07 |
| 10 | 1.00 | 0.0211 | 0.0690 | 0.1394 | 0.0001 | 2.30 |
| 11 | 1.11 | 0.0260 | 0.0850 | 0.1720 | 0.0001 | 1.87 |
| 12 | 1.14 | 0.0461 | 0.1462 | 0.2945 | 0.0001 | 1.09 |
| 13 | 1.19 | 0.0222 | 0.0725 | 0.1467 | 0.0001 | 2.19 |
| 14 | 1.24 | 0.0209 | 0.0695 | 0.1407 | 0.0001 | 2.29 |
| 15 | 1.24 | 0.0283 | 0.0945 | 0.1917 | 0.0001 | 1.68 |
| 16 | 1.33 | 0.0307 | 0.0996 | 0.2012 | 0.0001 | 1.60 |
| 17 | 1.34 | 0.0352 | 0.1114 | 0.2245 | 0.0002 | 1.43 |
| 18 | 1.39 | 0.0394 | 0.1255 | 0.2530 | 0.0000 | 1.27 |
| 19 | 1.41 | 0.0288 | 0.0927 | 0.1871 | 0.0002 | 1.71 |
| 20 | 1.46 | 0.0275 | 0.0886 | 0.1788 | 0.0001 | 1.80 |
| 21 | 1.50 | 0.0272 | 0.0881 | 0.1781 | 0.0001 | 1.81 |
| 22 | 1.51 | 0.0269 | 0.0890 | 0.1805 | 0.0001 | 1.79 |
| 23 | 1.55 | 0.0492 | 0.1557 | 0.3134 | 0.0001 | 1.02 |
| 24 | 1.59 | 0.0447 | 0.1410 | 0.2839 | 0.0004 | 1.13 |
| 25 | 1.63 | 0.0311 | 0.1022 | 0.2068 | 0.0001 | 1.56 |
| 26 | 1.66 | 0.0498 | 0.1578 | 0.3178 | 0.0002 | 1.01 |
| 27 | 1.69 | 0.0271 | 0.0884 | 0.1787 | 0.0004 | 1.79 |
| 28 | 1.74 | 0.0560 | 0.1785 | 0.3596 | 0.0002 | 0.891 |
| 29 | 1.74 | 0.0353 | 0.1151 | 0.2330 | 0.0002 | 1.38 |
| 30 | 1.79 | 0.0253 | 0.0835 | 0.1693 | 0.0001 | 1.90 |
| 31 | 1.86 | 0.0342 | 0.1096 | 0.2212 | 0.0001 | 1.45 |
| 32 | 1.89 | 0.0643 | 0.2009 | 0.4041 | 0.0001 | 0.792 |
| 33 | 1.91 | 0.0400 | 0.1283 | 0.2590 | 0.0002 | 1.24 |
| 34 | 1.94 | 0.0310 | 0.1029 | 0.2093 | 0.0004 | 1.54 |
| 35 | 1.97 | 0.0559 | 0.1787 | 0.3608 | 0.0002 | 0.889 |
| 36 | 2.04 | 0.0390 | 0.1282 | 0.2599 | 0.0001 | 1.24 |
| 37 | 2.06 | 0.0313 | 0.1057 | 0.2148 | 0.0006 | 1.50 |
| 38 | 2.09 | 0.0725 | 0.2290 | 0.4620 | 0.0003 | 0.694 |
| 39 | 2.13 | 0.0459 | 0.1493 | 0.3023 | 0.0004 | 1.06 |
| 40 | 2.16 | 0.0425 | 0.1426 | 0.2909 | 0.0002 | 1.11 |
| 41 | 2.22 | 0.0437 | 0.1425 | 0.2883 | 0.0000 | 1.12 |
| 42 | 2.23 | 0.0508 | 0.1606 | 0.3235 | 0.0001 | 0.990 |
| 43 | 2.26 | 0.0521 | 0.1680 | 0.3395 | 0.0001 | 0.947 |
| 44 | 2.31 | 0.0600 | 0.1982 | 0.4027 | 0.0002 | 0.802 |
| 45 | 2.36 | 0.0473 | 0.1513 | 0.3054 | 0.0006 | 1.05 |
| 46 | 2.39 | 0.0673 | 0.2126 | 0.4284 | 0.0004 | 0.747 |
| 47 | 2.48 | 0.0430 | 0.1366 | 0.2753 | 0.0007 | 1.16 |
| 48 | 2.54 | 0.0778 | 0.2485 | 0.5013 | 0.0004 | 0.640 |
| 49 | 2.56 | 0.0577 | 0.1886 | 0.3819 | 0.0003 | 0.843 |
| 50 | 2.57 | 0.0658 | 0.2090 | 0.4220 | 0.0001 | 0.761 |
| 51 | 2.68 | 0.0546 | 0.1754 | 0.3544 | 0.0006 | 0.904 |
| 52 | 2.74 | 0.0946 | 0.2952 | 0.5944 | 0.0002 | 0.539 |
| 53 | 2.75 | 0.0486 | 0.1569 | 0.3176 | 0.0004 | 1.01 |
| 54 | 2.80 | 0.0634 | 0.2099 | 0.4255 | 0.0015 | 0.753 |
| 55 | 2.87 | 0.0773 | 0.2507 | 0.5065 | 0.0001 | 0.635 |
| 56 | 2.91 | 0.0685 | 0.2154 | 0.4338 | 0.0013 | 0.734 |
| 57 | 2.96 | 0.0724 | 0.2329 | 0.4711 | 0.0010 | 0.680 |
| 58 | 3.04 | 0.0754 | 0.2405 | 0.4856 | 0.0013 | 0.658 |
| 59 | 3.10 | 0.0626 | 0.1987 | 0.4011 | 0.0010 | 0.797 |
| 60 | 3.11 | 0.0683 | 0.2252 | 0.4571 | 0.0000 | 0.707 |
| 61 | 3.19 | 0.0635 | 0.2038 | 0.4125 | 0.0009 | 0.777 |
| 62 | 3.26 | 0.0668 | 0.2099 | 0.4227 | 0.0012 | 0.754 |
| 63 | 3.31 | 0.0928 | 0.2861 | 0.5751 | 0.0013 | 0.554 |
| 64 | 3.34 | 0.0657 | 0.2100 | 0.4243 | 0.0010 | 0.755 |
| 65 | 3.44 | 0.0732 | 0.2359 | 0.4769 | 0.0018 | 0.670 |
| 66 | 3.46 | 0.0843 | 0.2702 | 0.5469 | 0.0003 | 0.588 |
| 67 | 3.50 | 0.0876 | 0.2704 | 0.5435 | 0.0000 | 0.589 |
| 68 | 3.61 | 0.0811 | 0.2548 | 0.5131 | 0.0008 | 0.623 |
| 69 | 3.64 | 0.0754 | 0.2367 | 0.4769 | 0.0070 | 0.653 |
| 70 | 3.74 | 0.0859 | 0.2760 | 0.5583 | 0.0005 | 0.576 |
| 71 | 3.78 | 0.0639 | 0.1988 | 0.4004 | 0.0017 | 0.794 |
| 72 | 3.85 | 0.0942 | 0.2985 | 0.6023 | 0.0013 | 0.531 |
| 73 | 3.88 | 0.0831 | 0.2524 | 0.5066 | 0.0009 | 0.628 |
| 74 | 3.94 | 0.0683 | 0.2122 | 0.4274 | 0.0034 | 0.738 |
| 75 | 4.03 | 0.0753 | 0.2308 | 0.4639 | 0.0021 | 0.683 |
| 76 | 4.05 | 0.0944 | 0.2936 | 0.5916 | 0.0027 | 0.537 |
| 77 | 4.07 | 0.0787 | 0.2398 | 0.4816 | 0.0005 | 0.662 |
| 78 | 4.12 | 0.1030 | 0.3155 | 0.6342 | 0.0021 | 0.501 |
| 79 | 4.26 | 0.0844 | 0.2605 | 0.5249 | 0.0022 | 0.606 |
| 80 | 4.30 | 0.0793 | 0.2480 | 0.4995 | 0.0025 | 0.635 |
| 81 | 4.36 | 0.0974 | 0.3135 | 0.6337 | 0.0034 | 0.502 |
| 82 | 4.41 | 0.0851 | 0.2644 | 0.5326 | 0.0045 | 0.592 |
| 83 | 4.44 | 0.0765 | 0.2491 | 0.5049 | 0.0011 | 0.636 |
| 84 | 4.48 | 0.0614 | 0.1874 | 0.3766 | 0.0011 | 0.844 |
| 85 | 4.57 | 0.0800 | 0.2623 | 0.5319 | 0.0002 | 0.606 |
| 86 | 4.63 | 0.0753 | 0.2350 | 0.4735 | 0.0028 | 0.669 |
| 87 | 4.71 | 0.1119 | 0.3391 | 0.6809 | 0.0014 | 0.467 |
| 88 | 4.81 | 0.0760 | 0.2407 | 0.4862 | 0.0012 | 0.658 |
| 89 | 4.81 | 0.0762 | 0.2355 | 0.4742 | 0.0012 | 0.672 |
| 90 | 4.88 | 0.0770 | 0.2470 | 0.4997 | 0.0023 | 0.638 |
| 91 | 4.93 | 0.0806 | 0.2521 | 0.5084 | 0.0134 | 0.599 |
| 92 | 5.03 | 0.0845 | 0.2647 | 0.5344 | 0.0018 | 0.597 |
| 93 | 5.13 | 0.0926 | 0.2941 | 0.5942 | 0.0021 | 0.537 |
| 94 | 5.25 | 0.1070 | 0.3337 | 0.6731 | 0.0006 | 0.476 |
| 95 | 5.28 | 0.1727 | 0.5201 | 1.0439 | 0.0019 | 0.305 |
| 96 | 5.42 | 0.1102 | 0.3449 | 0.6959 | 0.0009 | 0.460 |
| 97 | 5.46 | 0.1083 | 0.3391 | 0.6854 | 0.0013 | 0.468 |
| 98 | 5.48 | 0.0971 | 0.2946 | 0.5921 | 0.0000 | 0.540 |
| 99 | 5.55 | 0.0910 | 0.2846 | 0.5757 | 0.0085 | 0.543 |
| 100 | 5.65 | 0.0984 | 0.3169 | 0.6415 | 0.0014 | 0.500 |
| 101 | 5.69 | 0.1067 | 0.3321 | 0.6695 | 0.0005 | 0.478 |
| 102 | 5.87 | 0.0564 | 0.1803 | 0.3661 | 0.0003 | 0.882 |
| 103 | 5.92 | 0.1175 | 0.3628 | 0.7315 | 0.0002 | 0.438 |
| 104 | 6.13 | 0.1284 | 0.3908 | 0.7860 | 0.0000 | 0.407 |
| 105 | 6.17 | 0.1232 | 0.3733 | 0.7501 | 0.0007 | 0.426 |
| 106 | 6.23 | 0.1482 | 0.4403 | 0.8832 | 0.0002 | 0.361 |
| 107 | 6.30 | 0.0982 | 0.2920 | 0.5869 | 0.0006 | 0.544 |
| 108 | 6.49 | 0.1202 | 0.3799 | 0.7679 | 0.0007 | 0.418 |
| 109 | 6.70 | 0.1296 | 0.3936 | 0.7921 | 0.0001 | 0.404 |
| 110 | 6.77 | 0.1062 | 0.3468 | 0.7073 | 0.0007 | 0.458 |
| 111 | 6.89 | 0.1332 | 0.4446 | 0.9083 | 0.0039 | 0.355 |
| 112 | 6.96 | 0.1042 | 0.3109 | 0.6243 | 0.0005 | 0.511 |
| 113 | 7.08 | 0.0999 | 0.3051 | 0.6149 | 0.0003 | 0.521 |
| 114 | 7.19 | 0.1630 | 0.4981 | 1.0050 | 0.0012 | 0.319 |
| 115 | 7.25 | 0.1268 | 0.3902 | 0.7876 | 0.0007 | 0.407 |
| 116 | 7.40 | 0.1504 | 0.4748 | 0.9628 | 0.0015 | 0.334 |
| 117 | 7.51 | 0.1447 | 0.4380 | 0.8828 | 0.0029 | 0.361 |
| 118 | 7.77 | 0.1088 | 0.3500 | 0.7125 | 0.0009 | 0.454 |
| 119 | 8.02 | 0.1443 | 0.4603 | 0.9342 | 0.0008 | 0.345 |
| 120 | 8.24 | 0.1559 | 0.4437 | 0.8855 | 0.0014 | 0.358 |
| 121 | 8.30 | 0.1263 | 0.3895 | 0.7877 | 0.0020 | 0.407 |
| 122 | 8.43 | 0.1680 | 0.5333 | 1.0959 | 0.0009 | 0.298 |
| 123 | 8.60 | 0.2031 | 0.6370 | 1.2943 | 0.0034 | 0.249 |
| 124 | 8.69 | 0.1562 | 0.5443 | 1.1403 | 0.0009 | 0.292 |
| 125 | 8.71 | 0.2043 | 0.5866 | 1.1750 | 0.0003 | 0.271 |
| 126 | 8.79 | 0.2055 | 0.6073 | 1.2181 | 0.0032 | 0.261 |
| 127 | 8.91 | 0.1960 | 0.5867 | 1.1809 | 0.0070 | 0.268 |
| 128 | 9.03 | 0.1752 | 0.5146 | 1.0332 | 0.0034 | 0.307 |
| 129 | 9.10 | 0.1424 | 0.4242 | 0.8532 | 0.0020 | 0.373 |
| 130 | 9.17 | 0.1750 | 0.5088 | 1.0231 | 0.0000 | 0.313 |
| 131 | 9.25 | 0.1459 | 0.4206 | 0.8431 | 0.0015 | 0.377 |
| 132 | 9.43 | 0.2117 | 0.6147 | 1.2337 | 0.0046 | 0.257 |
| 133 | 9.48 | 0.2766 | 0.7896 | 1.5856 | 0.0015 | 0.201 |
| 134 | 9.63 | 0.1905 | 0.5429 | 1.0874 | 0.0005 | 0.293 |
| 135 | 9.66 | 0.2600 | 0.8185 | 1.6555 | 0.0048 | 0.193 |
| 136 | 9.71 | 0.2416 | 0.6966 | 1.3981 | 0.0079 | 0.226 |
| 137 | 10.04 | 0.2621 | 0.7522 | 1.5026 | 0.0043 | 0.210 |
| 138 | 10.17 | 0.2438 | 0.7298 | 1.4681 | 0.0000 | 0.218 |
| 139 | 10.28 | 0.1364 | 0.3702 | 0.7357 | 0.0000 | 0.430 |
| 140 | 10.37 | 0.1494 | 0.4060 | 0.8065 | 0.0013 | 0.391 |
| 141 | 10.60 | 0.2036 | 0.5532 | 1.0980 | 0.0061 | 0.285 |
| 142 | 10.78 | 0.3003 | 0.7899 | 1.5575 | 0.0021 | 0.201 |
| 143 | 11.02 | 0.4260 | 1.1053 | 2.1754 | 0.0000 | 0.144 |
| 144 | 11.43 | 0.2761 | 0.7837 | 1.5647 | 0.0000 | 0.203 |
| 145 | 11.99 | 0.1846 | 0.5998 | 1.2216 | 0.0462 | 0.246 |
| 146 | 12.11 | 0.2724 | 0.7786 | 1.5568 | 0.0000 | 0.204 |
| 147 | 12.32 | 0.2886 | 0.7386 | 1.4519 | 0.0285 | 0.207 |
| 148 | 12.37 | 0.2960 | 0.7584 | 1.4919 | 0.0002 | 0.210 |
| 149 | 12.58 | 0.1805 | 0.4326 | 0.8428 | 0.0008 | 0.367 |
| 150 | 12.84 | 0.2350 | 0.5930 | 1.1631 | 0.0196 | 0.260 |
| 151 | 13.05 | 0.3907 | 0.9385 | 1.8247 | 0.0059 | 0.169 |
| 152 | 13.37 | 0.2504 | 0.6788 | 1.3440 | 0.0000 | 0.234 |
| 153 | 13.83 | 0.3632 | 0.8104 | 1.5567 | 0.0000 | 0.196 |
| 154 | 14.06 | 0.3171 | 0.7539 | 1.4621 | 0.0000 | 0.211 |
| 155 | 14.24 | 0.2909 | 0.6606 | 1.2728 | 0.0039 | 0.240 |
| 156 | 14.59 | 0.2131 | 0.4581 | 0.8750 | 0.0431 | 0.318 |
| 157 | 14.87 | 0.4055 | 0.9409 | 1.8132 | 0.0000 | 0.169 |
| 158 | 15.61 | 0.1290 | 0.2785 | 0.5312 | 0.0007 | 0.570 |
| 159 | 17.35 | 0.3106 | 0.5453 | 1.0012 | 0.4217 | 0.165 |
| 160 | 17.49 | 0.1504 | 0.2627 | 0.4822 | 0.0219 | 0.559 |
| 161 | 18.27 | 0.3332 | 0.5533 | 0.9995 | 0.0000 | 0.288 |
| 162 | 18.98 | 0.1974 | 0.3097 | 0.5509 | 0.0000 | 0.514 |

Over the whole mesh at 300 K, with the branches numbered by frequency and the means weighted by heat capacity:

| Branch | Mean THz | Heat capacity (kJ/(m³ K)) | Mean speed (km/s) | Mean width (THz) | Particle conductivity (mW/(m K)) |
| --- | --- | --- | --- | --- | --- |
| 1 | 0.52 | 13.3 | 0.568 | 0.0538 | 22.5 |
| 2 | 0.58 | 13.3 | 0.574 | 0.0488 | 21.5 |
| 3 | 0.67 | 13.3 | 0.324 | 0.0755 | 5.7 |
| 4 | 0.74 | 13.4 | 0.305 | 0.0824 | 1.5 |
| 5 | 0.79 | 13.4 | 0.265 | 0.0777 | 0.9 |
| 6 | 0.86 | 13.4 | 0.255 | 0.0856 | 0.7 |
| 7 | 0.91 | 13.4 | 0.254 | 0.0797 | 0.7 |
| 8 | 0.95 | 13.4 | 0.215 | 0.0806 | 0.5 |
| 9 | 1.00 | 13.4 | 0.187 | 0.0722 | 0.5 |
| 10 | 1.05 | 13.4 | 0.201 | 0.0732 | 0.5 |
| 11 | 1.10 | 13.4 | 0.184 | 0.0802 | 0.4 |
| 12 | 1.14 | 13.4 | 0.228 | 0.0846 | 0.7 |
| 13 | 1.18 | 13.4 | 0.185 | 0.0856 | 0.4 |
| 14 | 1.23 | 13.4 | 0.200 | 0.0952 | 0.4 |
| 15 | 1.26 | 13.4 | 0.176 | 0.0930 | 0.3 |
| 16 | 1.30 | 13.4 | 0.204 | 0.0952 | 0.4 |
| 17 | 1.34 | 13.4 | 0.146 | 0.1005 | 0.2 |
| 18 | 1.38 | 13.4 | 0.171 | 0.1044 | 0.3 |
| 19 | 1.41 | 13.4 | 0.172 | 0.1024 | 0.3 |
| 20 | 1.44 | 13.4 | 0.178 | 0.1089 | 0.2 |
| 21 | 1.48 | 13.4 | 0.166 | 0.1164 | 0.2 |
| 22 | 1.52 | 13.4 | 0.195 | 0.1111 | 0.3 |
| 23 | 1.55 | 13.4 | 0.158 | 0.1120 | 0.2 |
| 24 | 1.59 | 13.4 | 0.139 | 0.1192 | 0.1 |
| 25 | 1.62 | 13.4 | 0.168 | 0.1200 | 0.2 |
| 26 | 1.66 | 13.4 | 0.183 | 0.1142 | 0.3 |
| 27 | 1.69 | 13.4 | 0.164 | 0.1199 | 0.2 |
| 28 | 1.73 | 13.4 | 0.172 | 0.1214 | 0.2 |
| 29 | 1.76 | 13.4 | 0.165 | 0.1144 | 0.2 |
| 30 | 1.80 | 13.4 | 0.190 | 0.1235 | 0.3 |
| 31 | 1.84 | 13.4 | 0.157 | 0.1323 | 0.2 |
| 32 | 1.88 | 13.4 | 0.160 | 0.1355 | 0.2 |
| 33 | 1.91 | 13.4 | 0.156 | 0.1421 | 0.2 |
| 34 | 1.95 | 13.3 | 0.132 | 0.1518 | 0.1 |
| 35 | 1.98 | 13.3 | 0.161 | 0.1516 | 0.1 |
| 36 | 2.02 | 13.3 | 0.159 | 0.1474 | 0.2 |
| 37 | 2.05 | 13.3 | 0.154 | 0.1542 | 0.1 |
| 38 | 2.09 | 13.3 | 0.170 | 0.1571 | 0.2 |
| 39 | 2.13 | 13.3 | 0.139 | 0.1672 | 0.1 |
| 40 | 2.17 | 13.3 | 0.150 | 0.1764 | 0.1 |
| 41 | 2.20 | 13.3 | 0.143 | 0.1689 | 0.1 |
| 42 | 2.24 | 13.3 | 0.126 | 0.1623 | 0.1 |
| 43 | 2.28 | 13.3 | 0.148 | 0.1715 | 0.1 |
| 44 | 2.32 | 13.3 | 0.126 | 0.1771 | 0.1 |
| 45 | 2.36 | 13.3 | 0.139 | 0.1836 | 0.1 |
| 46 | 2.40 | 13.3 | 0.141 | 0.1813 | 0.1 |
| 47 | 2.44 | 13.3 | 0.164 | 0.1821 | 0.1 |
| 48 | 2.49 | 13.3 | 0.167 | 0.1835 | 0.1 |
| 49 | 2.54 | 13.3 | 0.163 | 0.1751 | 0.1 |
| 50 | 2.59 | 13.3 | 0.196 | 0.1970 | 0.2 |
| 51 | 2.65 | 13.3 | 0.178 | 0.2019 | 0.1 |
| 52 | 2.70 | 13.2 | 0.188 | 0.2104 | 0.1 |
| 53 | 2.76 | 13.2 | 0.151 | 0.2126 | 0.1 |
| 54 | 2.80 | 13.2 | 0.137 | 0.2103 | 0.1 |
| 55 | 2.84 | 13.2 | 0.128 | 0.2305 | 0.1 |
| 56 | 2.90 | 13.2 | 0.147 | 0.2319 | 0.1 |
| 57 | 2.95 | 13.2 | 0.152 | 0.2544 | 0.1 |
| 58 | 3.04 | 13.2 | 0.149 | 0.2379 | 0.1 |
| 59 | 3.09 | 13.2 | 0.093 | 0.2303 | 0.0 |
| 60 | 3.14 | 13.2 | 0.119 | 0.2504 | 0.1 |
| 61 | 3.19 | 13.2 | 0.159 | 0.2331 | 0.1 |
| 62 | 3.24 | 13.2 | 0.169 | 0.2127 | 0.1 |
| 63 | 3.31 | 13.1 | 0.173 | 0.2276 | 0.1 |
| 64 | 3.37 | 13.1 | 0.181 | 0.2572 | 0.1 |
| 65 | 3.44 | 13.1 | 0.136 | 0.2473 | 0.1 |
| 66 | 3.48 | 13.1 | 0.126 | 0.2508 | 0.1 |
| 67 | 3.53 | 13.1 | 0.137 | 0.2579 | 0.1 |
| 68 | 3.59 | 13.1 | 0.162 | 0.2573 | 0.1 |
| 69 | 3.63 | 13.1 | 0.121 | 0.2532 | 0.1 |
| 70 | 3.70 | 13.1 | 0.202 | 0.2536 | 0.1 |
| 71 | 3.75 | 13.1 | 0.197 | 0.2512 | 0.1 |
| 72 | 3.80 | 13.0 | 0.179 | 0.2564 | 0.1 |
| 73 | 3.86 | 13.0 | 0.159 | 0.2487 | 0.1 |
| 74 | 3.93 | 13.0 | 0.172 | 0.2499 | 0.1 |
| 75 | 3.99 | 13.0 | 0.174 | 0.2497 | 0.1 |
| 76 | 4.05 | 13.0 | 0.162 | 0.2585 | 0.1 |
| 77 | 4.10 | 13.0 | 0.160 | 0.2598 | 0.1 |
| 78 | 4.17 | 13.0 | 0.193 | 0.2473 | 0.1 |
| 79 | 4.25 | 12.9 | 0.162 | 0.2428 | 0.1 |
| 80 | 4.30 | 12.9 | 0.166 | 0.2495 | 0.1 |
| 81 | 4.35 | 12.9 | 0.167 | 0.2525 | 0.1 |
| 82 | 4.40 | 12.9 | 0.154 | 0.2434 | 0.1 |
| 83 | 4.46 | 12.9 | 0.182 | 0.2435 | 0.1 |
| 84 | 4.53 | 12.9 | 0.253 | 0.2387 | 0.2 |
| 85 | 4.62 | 12.9 | 0.196 | 0.2551 | 0.1 |
| 86 | 4.67 | 12.8 | 0.187 | 0.2304 | 0.1 |
| 87 | 4.74 | 12.8 | 0.161 | 0.2648 | 0.1 |
| 88 | 4.80 | 12.8 | 0.167 | 0.2622 | 0.1 |
| 89 | 4.86 | 12.8 | 0.140 | 0.2692 | 0.1 |
| 90 | 4.92 | 12.8 | 0.159 | 0.2768 | 0.1 |
| 91 | 4.99 | 12.8 | 0.208 | 0.3054 | 0.1 |
| 92 | 5.05 | 12.7 | 0.160 | 0.2961 | 0.1 |
| 93 | 5.13 | 12.7 | 0.152 | 0.3297 | 0.1 |
| 94 | 5.18 | 12.7 | 0.198 | 0.3541 | 0.1 |
| 95 | 5.28 | 12.7 | 0.209 | 0.3613 | 0.1 |
| 96 | 5.38 | 12.7 | 0.202 | 0.3386 | 0.1 |
| 97 | 5.44 | 12.6 | 0.179 | 0.3313 | 0.1 |
| 98 | 5.51 | 12.6 | 0.100 | 0.3139 | 0.0 |
| 99 | 5.56 | 12.6 | 0.117 | 0.3253 | 0.0 |
| 100 | 5.62 | 12.6 | 0.155 | 0.3231 | 0.1 |
| 101 | 5.68 | 12.6 | 0.142 | 0.3251 | 0.1 |
| 102 | 5.87 | 12.5 | 0.188 | 0.2379 | 0.1 |
| 103 | 5.94 | 12.5 | 0.094 | 0.2765 | 0.0 |
| 104 | 6.09 | 12.4 | 0.153 | 0.4530 | 0.0 |
| 105 | 6.19 | 12.4 | 0.192 | 0.3366 | 0.1 |
| 106 | 6.27 | 12.4 | 0.180 | 0.3279 | 0.1 |
| 107 | 6.39 | 12.3 | 0.251 | 0.3690 | 0.1 |
| 108 | 6.52 | 12.3 | 0.129 | 0.4321 | 0.0 |
| 109 | 6.63 | 12.3 | 0.236 | 0.3975 | 0.1 |
| 110 | 6.75 | 12.2 | 0.135 | 0.3852 | 0.0 |
| 111 | 6.91 | 12.2 | 0.140 | 0.3557 | 0.0 |
| 112 | 6.96 | 12.1 | 0.150 | 0.3503 | 0.1 |
| 113 | 7.12 | 12.1 | 0.162 | 0.3354 | 0.1 |
| 114 | 7.20 | 12.1 | 0.176 | 0.4338 | 0.1 |
| 115 | 7.28 | 12.0 | 0.188 | 0.4330 | 0.1 |
| 116 | 7.39 | 12.0 | 0.196 | 0.4706 | 0.1 |
| 117 | 7.50 | 11.9 | 0.166 | 0.4597 | 0.0 |
| 118 | 7.75 | 11.9 | 0.211 | 0.3440 | 0.1 |
| 119 | 8.04 | 11.7 | 0.157 | 0.4638 | 0.0 |
| 120 | 8.19 | 11.7 | 0.214 | 0.4244 | 0.1 |
| 121 | 8.38 | 11.6 | 0.252 | 0.4114 | 0.1 |
| 122 | 8.51 | 11.6 | 0.174 | 0.5328 | 0.0 |
| 123 | 8.58 | 11.5 | 0.156 | 0.5926 | 0.0 |
| 124 | 8.65 | 11.5 | 0.141 | 0.5812 | 0.0 |
| 125 | 8.76 | 11.5 | 0.180 | 0.6698 | 0.0 |
| 126 | 8.84 | 11.4 | 0.199 | 0.6007 | 0.0 |
| 127 | 8.92 | 11.4 | 0.165 | 0.5750 | 0.0 |
| 128 | 9.01 | 11.3 | 0.288 | 0.5210 | 0.1 |
| 129 | 9.08 | 11.3 | 0.222 | 0.4820 | 0.1 |
| 130 | 9.23 | 11.3 | 0.316 | 0.4891 | 0.2 |
| 131 | 9.32 | 11.2 | 0.267 | 0.5408 | 0.1 |
| 132 | 9.45 | 11.2 | 0.246 | 0.6108 | 0.1 |
| 133 | 9.56 | 11.1 | 0.351 | 0.7928 | 0.1 |
| 134 | 9.69 | 11.1 | 0.226 | 0.7610 | 0.0 |
| 135 | 9.76 | 11.0 | 0.271 | 0.6832 | 0.1 |
| 136 | 9.86 | 11.0 | 0.332 | 0.6766 | 0.1 |
| 137 | 10.04 | 10.9 | 0.360 | 0.7044 | 0.1 |
| 138 | 10.21 | 10.8 | 0.162 | 0.6830 | 0.0 |
| 139 | 10.34 | 10.8 | 0.186 | 0.4158 | 0.1 |
| 140 | 10.46 | 10.7 | 0.307 | 0.4920 | 0.1 |
| 141 | 10.60 | 10.6 | 0.271 | 0.6537 | 0.1 |
| 142 | 10.87 | 10.5 | 0.472 | 0.8245 | 0.2 |
| 143 | 11.18 | 10.4 | 0.379 | 1.0907 | 0.1 |
| 144 | 11.57 | 10.2 | 0.453 | 0.7978 | 0.2 |
| 145 | 11.99 | 10.0 | 0.151 | 0.6607 | 0.0 |
| 146 | 12.17 | 9.9 | 0.202 | 0.7765 | 0.1 |
| 147 | 12.31 | 9.8 | 0.319 | 0.8102 | 0.1 |
| 148 | 12.48 | 9.8 | 0.553 | 0.6549 | 0.3 |
| 149 | 12.76 | 9.6 | 0.381 | 0.6356 | 0.2 |
| 150 | 12.89 | 9.6 | 0.497 | 0.7212 | 0.3 |
| 151 | 13.10 | 9.4 | 0.605 | 0.8207 | 0.3 |
| 152 | 13.55 | 9.2 | 0.617 | 0.6790 | 0.4 |
| 153 | 13.92 | 9.0 | 0.311 | 0.7850 | 0.1 |
| 154 | 14.15 | 8.9 | 0.306 | 0.9103 | 0.1 |
| 155 | 14.28 | 8.9 | 0.232 | 0.7383 | 0.1 |
| 156 | 14.56 | 8.7 | 0.194 | 0.4641 | 0.0 |
| 157 | 15.01 | 8.5 | 0.571 | 1.0328 | 0.2 |
| 158 | 15.70 | 8.2 | 0.339 | 0.3464 | 0.2 |
| 159 | 17.35 | 7.3 | 0.061 | 0.7626 | 0.0 |
| 160 | 17.52 | 7.3 | 0.098 | 0.6035 | 0.0 |
| 161 | 18.33 | 6.9 | 0.291 | 0.5160 | 0.1 |
| 162 | 19.10 | 6.5 | 0.379 | 0.3226 | 0.2 |

The heat capacity comes to 1.98 MJ/(m³ K), and the last column to 0.0741 W/(m K). The mean mode moves at 0.20 km/s and has a width of 0.31 THz, against a mean spacing between branches of 19.23/162 = 0.12 THz. Weighted by the particle conductivity, the median speed is 1.16 km/s, the median lifetime 6.8 ps and the median mean free path 11 nm.

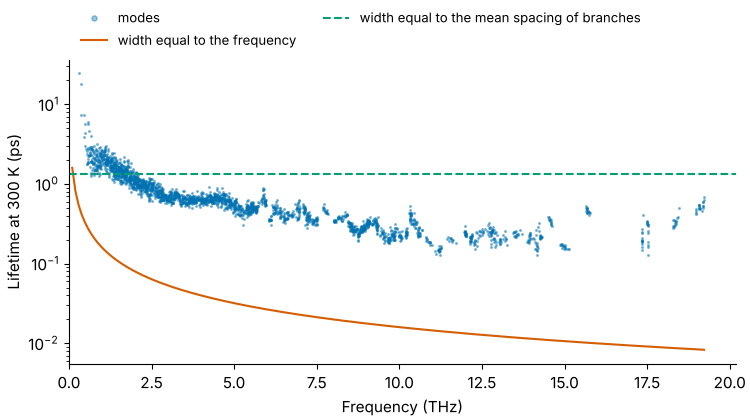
The lifetimes at 300 K of 2,500 modes of F1-12, picked at random from the mesh's distinct wave vectors. Modes below the dashed line overlap their neighbours, as do some above it where branches crowd. Below the solid line a mode would hardly oscillate, and none of those drawn lies there.

#### The conductivity

Conductivities are in W/(m K). x, y and z are the Cartesian axes in which the conventional cell's unit vectors are a = (1.000, 0.000, 0.001), b = (0.120, 0.993, 0.005), c = (0.148, 0.328, 0.933).

| T (K) | xx | yy | zz | yz | xz | xy | Mean as particles | Mean between branches | Mean in total | Width ÷ frequency, capped at 100%, mean by heat capacity |
| --- | --- | --- | --- | --- | --- | --- | --- | --- | --- | --- |
| 50 | 0.583 | 0.539 | 0.528 | −0.054 | −0.018 | 0.028 | 0.486 | 0.064 | 0.550 | 1.1% |
| 100 | 0.376 | 0.363 | 0.346 | −0.025 | −0.011 | 0.013 | 0.221 | 0.141 | 0.362 | 2.2% |
| 150 | 0.346 | 0.342 | 0.322 | −0.019 | −0.011 | 0.010 | 0.146 | 0.191 | 0.337 | 3.4% |
| 200 | 0.340 | 0.341 | 0.319 | −0.017 | −0.012 | 0.009 | 0.110 | 0.223 | 0.333 | 4.5% |
| 300 | 0.338 | 0.347 | 0.322 | −0.016 | −0.013 | 0.009 | 0.074 | 0.262 | 0.336 | 6.7% |
| 400 | 0.339 | 0.352 | 0.326 | −0.016 | −0.013 | 0.009 | 0.056 | 0.283 | 0.339 | 8.9% |
| 500 | 0.339 | 0.356 | 0.328 | −0.015 | −0.013 | 0.010 | 0.045 | 0.296 | 0.341 | 11.1% |
| 600 | 0.339 | 0.359 | 0.330 | −0.015 | −0.012 | 0.010 | 0.038 | 0.305 | 0.343 | 13.3% |
| 750 | 0.339 | 0.361 | 0.332 | −0.015 | −0.012 | 0.011 | 0.030 | 0.314 | 0.344 | 16.6% |
| 900 | 0.339 | 0.363 | 0.334 | −0.016 | −0.011 | 0.012 | 0.025 | 0.320 | 0.345 | 19.9% |

At 300 K the principal values are 0.312, 0.333 and 0.363, and the terms between branches give 78% of the mean. From 300 to 600 K the mean goes as T to the power 0.03, where particles with a classical heat capacity would give −1. The value at 50 K hangs on few modes, and is the least sure.

With the heat capacity C, the mean conductivity gives the diffusivity κ/C, which sets how fast a change of temperature spreads, and the effusivity √(κC), which sets how much heat a surface takes up.

| T (K) | κ (W/(m K)) | C (MJ/(m³ K)) | Diffusivity (mm²/s) | Effusivity (W √s/(m² K)) |
| --- | --- | --- | --- | --- |
| 100 | 0.362 | 1.33 | 0.272 | 690 |
| 300 | 0.336 | 1.98 | 0.169 | 820 |
| 600 | 0.343 | 2.12 | 0.161 | 850 |

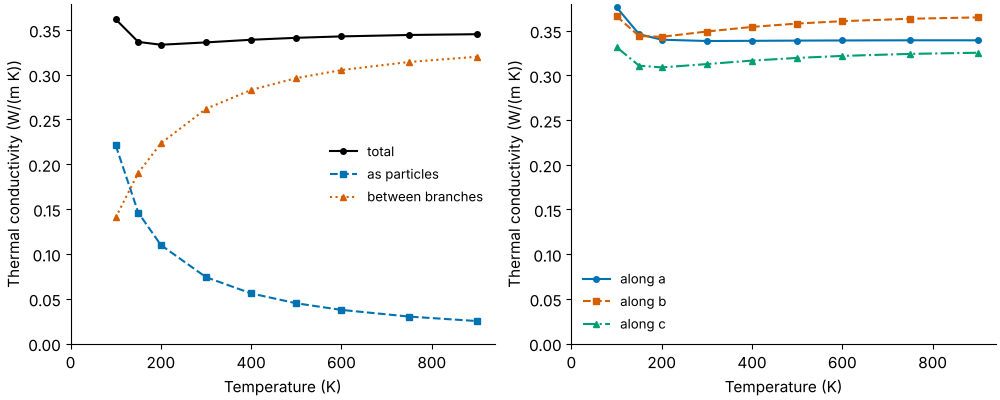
The lattice's thermal conductivity of F1-12, from the first run (on a mesh, with Lorentzian lines), as the mean over directions with its two parts (left), and in total along the conventional cell's axes (right).

#### Which phonons carry it

| Frequency (THz) | Particle conductivity at 300 K (mW/(m K)) |
| --- | --- |
| 0.00 to 0.96 | 53.9 |
| 0.96 to 1.92 | 7.4 |
| 1.92 to 2.88 | 2.6 |
| 2.88 to 3.85 | 1.4 |
| 3.85 to 4.81 | 1.7 |
| 4.81 to 5.77 | 1.0 |
| 5.77 to 6.73 | 0.6 |
| 6.73 to 7.69 | 0.4 |
| 7.69 to 8.65 | 0.4 |
| 8.65 to 9.61 | 0.8 |
| 9.61 to 10.57 | 0.6 |
| 10.57 to 11.54 | 0.4 |
| 11.54 to 12.50 | 0.4 |
| 12.50 to 13.46 | 1.0 |
| 13.46 to 14.42 | 0.5 |
| 14.42 to 15.38 | 0.2 |
| 15.38 to 16.34 | 0.2 |
| 16.34 to 17.30 | 0.0 |
| 17.30 to 18.27 | 0.0 |
| 18.27 to 19.23 | 0.3 |

| Mean free path up to (nm) | Share of the particle conductivity |
| --- | --- |
| 0.060 | 0.9% |
| 0.12 | 5.9% |
| 0.24 | 16.2% |
| 0.48 | 23.8% |
| 0.96 | 30.3% |
| 1.9 | 34.8% |
| 3.9 | 38.7% |
| 7.7 | 42.8% |
| 15 | 70.4% |
| 31 | 93.2% |

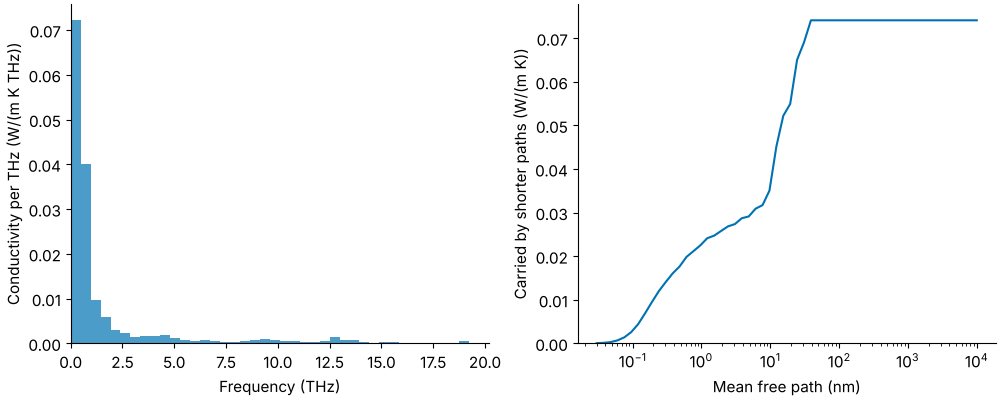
Which phonons of F1-12 carry the particle part of the conductivity at 300 K, by frequency (left) and accumulated over mean free path (right). Half of it comes from under 0.5 THz, and half from paths shorter than 11 nm.

Walls a distance L apart add a rate of about v/L to each mode. This is the mean conductivity with them, taking the terms between branches as unchanged, beside that of an isotopically pure crystal.

| T (K) | Large crystal | L = 10 nm | L = 30 nm | L = 100 nm | L = 1,000 nm | No isotopes |
| --- | --- | --- | --- | --- | --- | --- |
| 100 | 0.362 | 0.226 | 0.263 | 0.308 | 0.354 | 0.362 |
| 300 | 0.336 | 0.307 | 0.320 | 0.329 | 0.335 | 0.336 |
| 600 | 0.343 | 0.332 | 0.338 | 0.341 | 0.343 | 0.343 |

#### Convergence

At 300 K, as means over directions in W/(m K):

| Run | Wave vectors | Range of the constants (Å) | As particles | Between branches | Total |
| --- | --- | --- | --- | --- | --- |
| Main | 80 | 5.95 | 0.074 | 0.262 | 0.336 |
| Coarser mesh | 27 | 5.95 | 0.054 | 0.260 | 0.314 |
| Coarser mesh and shorter range | 27 | 4.88 | 0.053 | 0.260 | 0.313 |

The runs' differences give an error bar on the mean at 300 K. Where the finer mesh gives more, what a mesh misses is taken to go as its spacing.

| Source | Arithmetic | Change (W/(m K)) |
| --- | --- | --- |
| Mesh, carried on to an endless one | (0.336 − 0.314)/(∛(80/27) − 1) | 0.050 |
| Range of the constants | 0.313 − 0.314 | −0.001 |

The root of the sum of their squares is 0.050 W/(m K).

A finite mesh misses the longest sound waves, and relaxation times treat collisions that keep the crystal momentum as if they resisted the flow. Both tend to make the value too low, and leaving out four-phonon scattering and defects makes it too high.

### The polymorph's values

At 300 K the mean is 0.34 ± 0.05 W/(m K). That bar is the mean's alone, and covers the mesh and the range of the third-order constants, but those constants weren't tested against DFT for F1-12. It doesn't cover the harmonic supercell's size, four-phonon scattering, the shift of frequencies with temperature or defects, which may matter more.

At 300 K F1-12 conducts 0.338, 0.349 and 0.313 W/(m K) along its conventional axes a, b and c. Half of its particle part comes from mean free paths under 11 nm, and grains of 30 nm would bring the mean down to 0.320 W/(m K).

In F1-12 48% of the rms force at 600 K isn't harmonic, so its values at that temperature and above are rough. No separate long-range electric term is added to the phonons, so the splitting of longitudinal from transverse optical modes is missing at Γ and rough near it. The values are for a perfect crystal, and assume that the phase survives at each temperature.





Further known sources of error: the Lorentzian lines, which overstate the terms between branches.

## Inelastic neutron scattering of polymorph F1-12

The phonons here are calculated in the learned interatomic potential that was used for the structure search.

A neutron that creates a phonon loses that phonon's energy, so the scattering at each momentum transfer Q maps the spectrum. For one mode of angular frequency ω and eigenvector e, the strength is |Σ b·exp(−Q·U·Q/2)·(Q·e)/√m|²·(n + 1)·ħ/(2ω). Σ runs over the primitive cell's N atoms, b is the natural element's coherent scattering length in pymatgen's table, U the atom's mean square displacement, m its mass and n the mode's occupation. The dynamical matrix is taken at Q with the atoms' positions in its phases, so e already holds the phase factor through which the atoms interfere. S(Q, E) is the sum of the strengths in an energy bin, averaged over the directions of Q, and divided by N and by the bin's width. Modes under 0.1 THz are left out.

### Polymorph F1-12

The phonons are the learned potential's, from a supercell of 2268 atoms. In each of 40 shells of Q, 0.25 1/Å thick, 100 vectors were drawn at random. The table gives S(Q, E) in thousandths of fm² per meV and atom, averaged over ranges of Q in 1/Å. Empty rows are skipped. Below the optical modes the scattering comes from few of the vectors, and is the least sure. Warming fills the low modes, but its thermal factor also weakens every one-phonon line, so the warm spectrum can lie under the cold one at high energies.

| Energy (meV) | 20 K, Q 0 to 2 | 20 K, Q 2 to 4 | 20 K, Q 4 to 6 | 20 K, Q 6 to 8 | 20 K, Q 8 to 10 | 300 K, Q 2 to 10 |
| --- | --- | --- | --- | --- | --- | --- |
| 0.0 to 2.1 | 1.2 | 20.8 | 49.8 | 115.6 | 144.3 | 386.5 |
| 2.1 to 4.1 | 9.5 | 112.5 | 287.3 | 513.3 | 778.7 | 1171.9 |
| 4.1 to 6.2 | 9.2 | 91.7 | 232.0 | 429.7 | 671.2 | 787.2 |
| 6.2 to 8.3 | 7.0 | 68.4 | 168.8 | 317.0 | 481.2 | 471.0 |
| 8.3 to 10.3 | 5.0 | 45.5 | 108.7 | 205.9 | 314.6 | 257.6 |
| 10.3 to 12.4 | 3.0 | 25.8 | 60.8 | 115.5 | 176.2 | 119.8 |
| 12.4 to 14.5 | 2.4 | 20.9 | 49.7 | 91.3 | 133.6 | 82.9 |
| 14.5 to 16.5 | 2.3 | 20.6 | 48.1 | 86.8 | 123.9 | 74.5 |
| 16.5 to 18.6 | 2.0 | 18.8 | 41.8 | 78.7 | 116.7 | 62.3 |
| 18.6 to 20.7 | 1.8 | 16.7 | 37.4 | 67.3 | 100.6 | 49.9 |
| 20.7 to 22.7 | 2.1 | 17.3 | 41.1 | 71.8 | 105.4 | 48.4 |
| 22.7 to 24.8 | 1.6 | 13.5 | 31.5 | 55.2 | 78.5 | 36.9 |
| 24.8 to 26.9 | 1.4 | 10.9 | 25.5 | 46.6 | 64.7 | 29.2 |
| 26.9 to 29.0 | 1.7 | 12.7 | 29.9 | 54.7 | 75.3 | 33.2 |
| 29.0 to 31.0 | 1.7 | 11.1 | 26.9 | 45.6 | 65.3 | 27.3 |
| 31.0 to 33.1 | 0.5 | 3.4 | 9.0 | 15.1 | 21.6 | 9.1 |
| 33.1 to 35.2 | 1.3 | 8.1 | 21.6 | 37.5 | 50.8 | 21.6 |
| 35.2 to 37.2 | 2.8 | 15.3 | 42.1 | 72.4 | 97.7 | 40.6 |
| 37.2 to 39.3 | 2.1 | 11.2 | 29.7 | 52.4 | 72.3 | 28.4 |
| 39.3 to 41.4 | 1.8 | 9.9 | 26.7 | 46.8 | 65.5 | 24.9 |
| 41.4 to 43.4 | 1.6 | 8.2 | 22.0 | 39.4 | 55.7 | 21.5 |
| 43.4 to 45.5 | 0.9 | 4.5 | 13.0 | 20.5 | 29.9 | 11.6 |
| 45.5 to 47.6 | 0.5 | 2.6 | 6.7 | 12.2 | 19.1 | 6.8 |
| 47.6 to 49.6 | 0.5 | 3.2 | 9.3 | 15.6 | 22.4 | 8.3 |
| 49.6 to 51.7 | 1.1 | 5.8 | 16.3 | 29.5 | 41.8 | 15.3 |
| 51.7 to 53.8 | 0.8 | 4.8 | 13.1 | 21.2 | 32.0 | 11.6 |
| 53.8 to 55.8 | 0.4 | 2.4 | 6.7 | 12.3 | 15.9 | 6.1 |
| 55.8 to 57.9 | 0.6 | 3.3 | 9.0 | 13.9 | 22.1 | 7.8 |
| 57.9 to 60.0 | 0.7 | 3.6 | 10.4 | 17.6 | 24.9 | 9.3 |
| 60.0 to 62.0 | 0.5 | 2.9 | 7.3 | 13.7 | 18.4 | 6.5 |
| 62.0 to 64.1 | 0.2 | 0.9 | 2.4 | 3.7 | 5.7 | 2.0 |
| 64.1 to 66.2 | 0.3 | 1.6 | 4.4 | 7.5 | 10.8 | 3.6 |
| 70.3 to 72.4 | 0.3 | 1.9 | 5.3 | 9.3 | 12.8 | 4.3 |
| 72.4 to 74.4 | 0.2 | 1.2 | 3.1 | 4.9 | 7.9 | 2.2 |
| 74.4 to 76.5 | 0.3 | 1.4 | 3.8 | 6.1 | 10.9 | 3.3 |
| 76.5 to 78.6 | 0.0 | 0.2 | 0.5 | 1.0 | 1.5 | 0.5 |
| 78.6 to 80.6 | 0.2 | 1.2 | 3.3 | 4.8 | 8.1 | 2.6 |

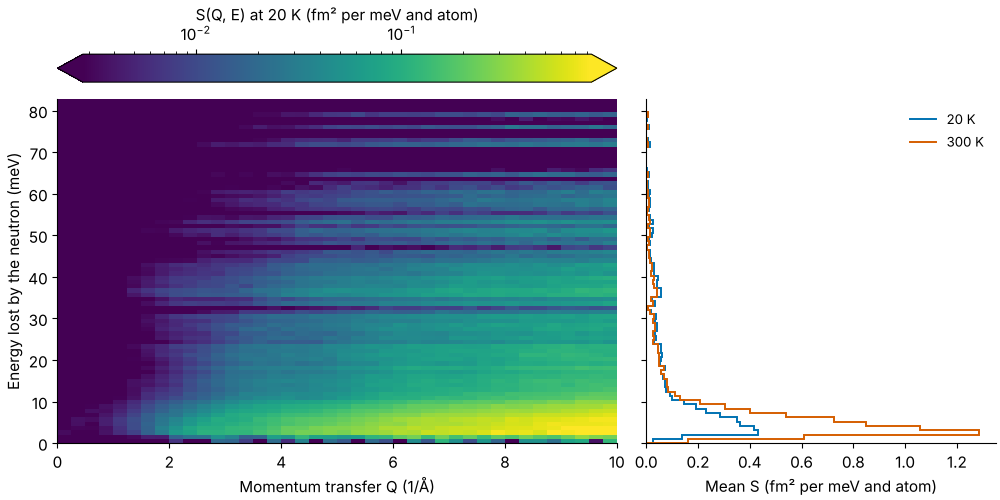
The coherent one-phonon scattering by a powder of F1-12 at 20 K (left, on a logarithmic scale), and its mean over Q from 2 to 10 1/Å at two temperatures (right). The speckle comes from sampling 100 vectors in each shell of Q.

These are the peaks of the mean spectrum at 20 K. A peak is a bin, 1.03 meV wide, that stands over three combined standard errors above the dip between it and any higher one. The search starts after the first bin that lies wholly above 0.1 THz, and at most the ten highest are listed.

| Energy (meV) | THz | S (fm² per meV and atom) | Standard error of S over ten batches of directions |
| --- | --- | --- | --- |
| 2.6 | 0.63 | 0.4308 | ±0.0072 |
| 18.1 | 4.38 | 0.0708 | ±0.0008 |
| 21.2 | 5.13 | 0.0605 | ±0.0008 |
| 25.3 | 6.13 | 0.0387 | ±0.0006 |
| 28.4 | 6.88 | 0.0435 | ±0.0007 |
| 30.5 | 7.38 | 0.0397 | ±0.0005 |
| 33.6 | 8.13 | 0.0348 | ±0.0005 |
| 36.7 | 8.88 | 0.0575 | ±0.0010 |
| 39.8 | 9.63 | 0.0441 | ±0.0007 |
| 53.2 | 12.88 | 0.0252 | ±0.0008 |

### Limits

As a test, six supercells were drawn from the harmonic phonons' own distribution of displacements, with zero-point motion. This is the rms force that the harmonic constants miss in them, as a share of the whole, at the first of 100, 300 and 600 K where it passes 40%. The test's supercell is smaller than the phonons', and has harmonic constants of its own. A large share need not shift an element's mean frequency much.

| T (K) | All atoms of F1-12 | O | Na | K | Ag | Hg | Tl |
| --- | --- | --- | --- | --- | --- | --- | --- |
| 600 | 48% | 45% | 44% | 53% | 63% | 46% | 39% |

The bars cover the sampling alone. Incoherent scattering, absorption, scattering by several phonons and the modes' widths are left out, as is which Q and E an instrument can reach. In F1-12 48% of the rms force at 600 K isn't harmonic, so its values at that temperature and above are rough. No separate long-range electric term is added to the phonons, so the splitting of longitudinal from transverse optical modes is missing at Γ and rough near it. Neutrons are strongly absorbed by natural Hg, and that absorption is left out.

## Powder patterns and thermal motion of polymorph F1-12

DFT here is VASP in r²SCAN+rVV10.

The phonons here are calculated in the learned interatomic potential that was used for the structure search.

A powder pattern is how a laboratory would recognise the phase. The lines' places follow from the cell by Bragg's law, λ = 2d sin θ, and their strengths from the structure factor F = Σ f·exp(−2π² g·U·g)·exp(2πi g·r), summed over the atoms. Here g is the reciprocal vector of length 1/d, r an atom's place, U its tensor of mean square displacements, and f its scattering strength. For X-rays f starts at the atomic number and falls with sin θ/λ, and for neutrons it's a fixed length, which doesn't grow with the atomic number. Both come from standard tables for neutral, natural atoms. The wavelength is set to λ = 1.5406 Å (copper Kα₁) throughout.

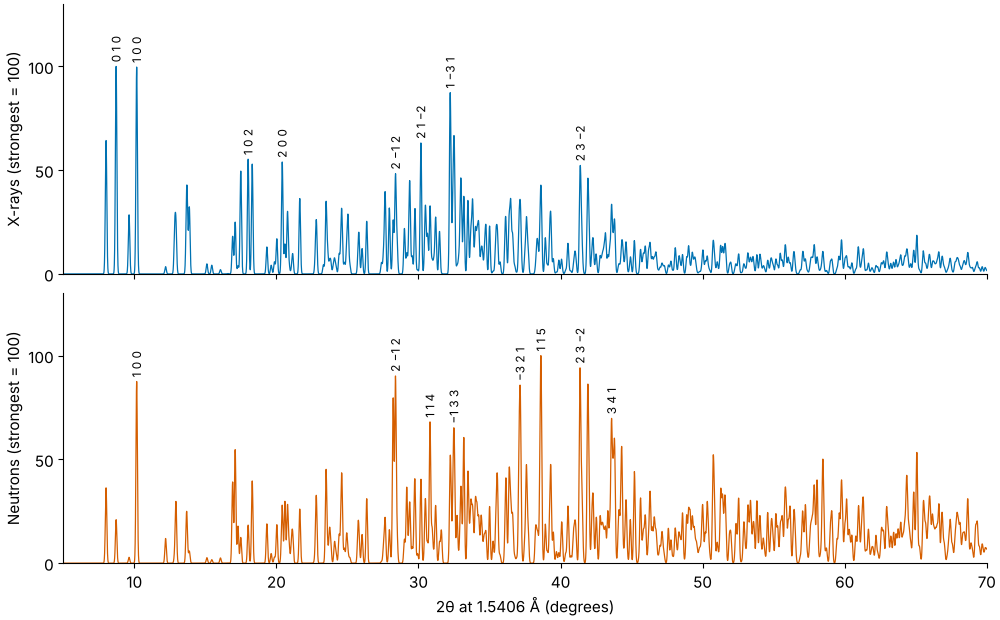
The calculated powder pattern of F1-12, for X-rays (top) and neutrons (bottom). Lines are given a full width of 0.12°, and some strong peaks are labelled, in the conventional cell of F1-12, by the reflection that adds the most at their top.

### Polymorph F1-12

DFT's static cell, in P1, has a = 8.760, b = 10.760 and c = 11.766 Å, with α = 69.6°, β = 81.6° and γ = 83.3°. The thermal strain comes from the learned potential's phonons in twelve strained cells. To first order it is the elastic compliance times Σ E·γ/V, where E is a mode's energy with its zero-point part, γ its Grüneisen tensor and V the volume. At 300 K that gives 0.61%, 0.83% and 0.78% along a, b and c. The cell then has a = 8.814, b = 10.850 and c = 11.858 Å, with α = 69.4°, β = 81.4° and γ = 83.2°, which is 2.1% larger in volume. The fractional coordinates are left as DFT's.

#### Thermal motion

An atom of mass m has U = Σ E·e·e*/(m·ω²), averaged over the mesh's wave vectors and summed over the branches, where E is a mode's energy with its zero-point part and e the atom's part of its eigenvector. These come from the learned potential's harmonic phonons, on a mesh of 8×6×6. A finite mesh misses a little of the longest waves' motion. At 300 K the distinct sites have the following, in Å², with B = 8π²U for the mean.

| Element and Wyckoff letter | x | y | z | Least U | Middle | Greatest | Mean U | B |
| --- | --- | --- | --- | --- | --- | --- | --- | --- |
| O a | 0.2800 | 0.8409 | 0.1191 | 0.0121 | 0.0207 | 0.0382 | 0.0237 | 1.87 |
| O a | 0.1323 | 0.2799 | 0.7656 | 0.0130 | 0.0138 | 0.0212 | 0.0160 | 1.26 |
| O a | 0.6374 | 0.7266 | 0.9870 | 0.0106 | 0.0138 | 0.0181 | 0.0142 | 1.12 |
| O a | 0.5272 | 0.3436 | 0.5840 | 0.0122 | 0.0141 | 0.0164 | 0.0142 | 1.12 |
| O a | 0.9053 | 0.2430 | 0.0306 | 0.0102 | 0.0140 | 0.0223 | 0.0155 | 1.22 |
| O a | 0.4846 | 0.0438 | 0.8580 | 0.0108 | 0.0163 | 0.0272 | 0.0181 | 1.43 |
| O a | 0.0387 | 0.5226 | 0.9747 | 0.0108 | 0.0142 | 0.0370 | 0.0207 | 1.63 |
| O a | 0.0598 | 0.1395 | 0.5354 | 0.0096 | 0.0159 | 0.0294 | 0.0183 | 1.45 |
| O a | 0.4578 | 0.2175 | 0.3767 | 0.0104 | 0.0156 | 0.0220 | 0.0160 | 1.26 |
| O a | 0.9418 | 0.6523 | 0.2312 | 0.0114 | 0.0184 | 0.0242 | 0.0180 | 1.42 |
| O a | 0.7638 | 0.9875 | 0.3652 | 0.0119 | 0.0161 | 0.0212 | 0.0164 | 1.29 |
| O a | 0.9475 | 0.8093 | 0.8134 | 0.0099 | 0.0187 | 0.0243 | 0.0177 | 1.39 |
| O a | 0.1911 | 0.2662 | 0.1937 | 0.0116 | 0.0161 | 0.0253 | 0.0177 | 1.39 |
| O a | 0.3136 | 0.6122 | 0.6889 | 0.0138 | 0.0153 | 0.0192 | 0.0161 | 1.27 |
| O a | 0.4994 | 0.0831 | 0.1790 | 0.0110 | 0.0140 | 0.0208 | 0.0153 | 1.21 |
| O a | 0.2404 | 0.4721 | 0.4101 | 0.0109 | 0.0148 | 0.0234 | 0.0164 | 1.29 |
| O a | 0.8485 | 0.9395 | 0.0413 | 0.0123 | 0.0136 | 0.0171 | 0.0143 | 1.13 |
| O a | 0.8162 | 0.1449 | 0.7378 | 0.0098 | 0.0131 | 0.0191 | 0.0140 | 1.11 |
| Na a | 0.7642 | 0.0774 | 0.1559 | 0.0126 | 0.0162 | 0.0195 | 0.0161 | 1.27 |
| Na a | 0.9463 | 0.1329 | 0.8971 | 0.0129 | 0.0140 | 0.0227 | 0.0165 | 1.31 |
| Na a | 0.1943 | 0.2800 | 0.3819 | 0.0109 | 0.0146 | 0.0217 | 0.0157 | 1.24 |
| Na a | 0.7344 | 0.9450 | 0.8743 | 0.0118 | 0.0141 | 0.0183 | 0.0147 | 1.16 |
| Na a | 0.8915 | 0.7123 | 0.0248 | 0.0135 | 0.0163 | 0.0216 | 0.0172 | 1.35 |
| Na a | 0.1734 | 0.6821 | 0.8320 | 0.0143 | 0.0164 | 0.0214 | 0.0174 | 1.37 |
| Na a | 0.2825 | 0.4443 | 0.6192 | 0.0133 | 0.0148 | 0.0211 | 0.0164 | 1.29 |
| K a | 0.2930 | 0.7173 | 0.3391 | 0.0172 | 0.0215 | 0.0713 | 0.0367 | 2.89 |
| K a | 0.1991 | 0.5560 | 0.1516 | 0.0143 | 0.0216 | 0.0248 | 0.0202 | 1.60 |
| K a | 0.3384 | 0.1376 | 0.6495 | 0.0156 | 0.0202 | 0.0279 | 0.0212 | 1.68 |
| K a | 0.2893 | 0.1247 | 0.0212 | 0.0163 | 0.0222 | 0.0274 | 0.0219 | 1.73 |
| K a | 0.7379 | 0.1735 | 0.4849 | 0.0152 | 0.0205 | 0.0380 | 0.0246 | 1.94 |
| K a | 0.5787 | 0.8586 | 0.1411 | 0.0138 | 0.0162 | 0.0632 | 0.0311 | 2.45 |
| K a | 0.0633 | 0.0395 | 0.3425 | 0.0185 | 0.0265 | 0.0309 | 0.0253 | 2.00 |
| Ag a | 0.5755 | 0.5258 | 0.0760 | 0.0101 | 0.0185 | 0.0381 | 0.0222 | 1.76 |
| Ag a | 0.5221 | 0.5219 | 0.7735 | 0.0136 | 0.0224 | 0.0315 | 0.0225 | 1.78 |
| Ag a | 0.4066 | 0.7817 | 0.5584 | 0.0118 | 0.0223 | 0.0624 | 0.0322 | 2.54 |
| Ag a | 0.8454 | 0.5391 | 0.6681 | 0.0111 | 0.0191 | 0.0263 | 0.0188 | 1.49 |
| Ag a | 0.7182 | 0.3673 | 0.9296 | 0.0147 | 0.0157 | 0.0390 | 0.0231 | 1.83 |
| Ag a | 0.9759 | 0.5517 | 0.4317 | 0.0127 | 0.0161 | 0.0261 | 0.0183 | 1.45 |
| Ag a | 0.6354 | 0.5360 | 0.5210 | 0.0105 | 0.0163 | 0.0288 | 0.0185 | 1.46 |
| Hg a | 0.0563 | 0.8837 | 0.0948 | 0.0107 | 0.0138 | 0.0201 | 0.0149 | 1.18 |
| Hg a | 0.7625 | 0.5196 | 0.2745 | 0.0109 | 0.0173 | 0.0278 | 0.0186 | 1.47 |
| Hg a | 0.0012 | 0.9724 | 0.6727 | 0.0089 | 0.0129 | 0.0196 | 0.0138 | 1.09 |
| Hg a | 0.7636 | 0.6466 | 0.8404 | 0.0094 | 0.0174 | 0.0329 | 0.0199 | 1.57 |
| Hg a | 0.6282 | 0.8800 | 0.6582 | 0.0178 | 0.0339 | 0.0531 | 0.0349 | 2.76 |
| Hg a | 0.7601 | 0.7737 | 0.4414 | 0.0101 | 0.0217 | 0.0276 | 0.0198 | 1.56 |
| Hg a | 0.0674 | 0.7296 | 0.5793 | 0.0207 | 0.0227 | 0.0332 | 0.0255 | 2.01 |
| Hg a | 0.0787 | 0.4073 | 0.8640 | 0.0116 | 0.0131 | 0.0228 | 0.0158 | 1.25 |
| Tl a | 0.4469 | 0.2927 | 0.1551 | 0.0093 | 0.0130 | 0.0143 | 0.0122 | 0.96 |
| Tl a | 0.9588 | 0.3058 | 0.6195 | 0.0086 | 0.0137 | 0.0163 | 0.0128 | 1.01 |
| Tl a | 0.4834 | 0.4190 | 0.3803 | 0.0087 | 0.0109 | 0.0137 | 0.0111 | 0.88 |
| Tl a | 0.9459 | 0.3521 | 0.1503 | 0.0104 | 0.0130 | 0.0148 | 0.0127 | 1.00 |
| Tl a | 0.3908 | 0.8403 | 0.9102 | 0.0096 | 0.0190 | 0.0214 | 0.0167 | 1.32 |
| Tl a | 0.4877 | 0.0056 | 0.3796 | 0.0095 | 0.0142 | 0.0155 | 0.0131 | 1.03 |
| Tl a | 0.5856 | 0.2432 | 0.7914 | 0.0089 | 0.0123 | 0.0126 | 0.0113 | 0.89 |

| T (K) | Mean U of O | Mean U of Na | Mean U of K | Mean U of Ag | Mean U of Hg | Mean U of Tl |
| --- | --- | --- | --- | --- | --- | --- |
| 0 | 0.0044 | 0.0041 | 0.0042 | 0.0024 | 0.0017 | 0.0013 |
| 100 | 0.0073 | 0.0068 | 0.0095 | 0.0077 | 0.0070 | 0.0044 |
| 200 | 0.0118 | 0.0113 | 0.0175 | 0.0149 | 0.0137 | 0.0086 |
| 300 | 0.0168 | 0.0163 | 0.0259 | 0.0222 | 0.0204 | 0.0128 |
| 400 | 0.0219 | 0.0214 | 0.0343 | 0.0296 | 0.0272 | 0.0171 |
| 600 | 0.0324 | 0.0317 | 0.0512 | 0.0443 | 0.0407 | 0.0256 |
| 900 | 0.0483 | 0.0473 | 0.0767 | 0.0664 | 0.0611 | 0.0384 |

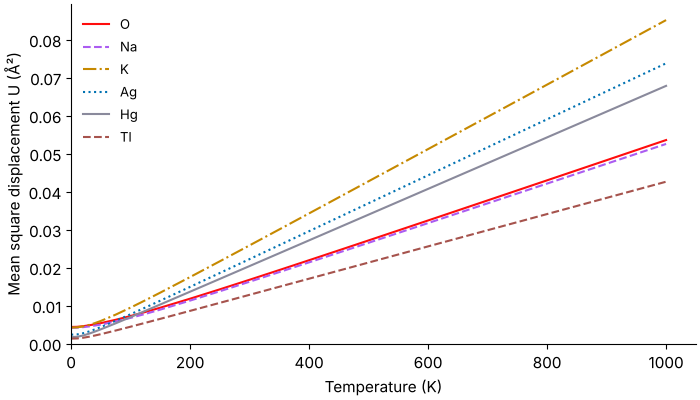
The harmonic mean square displacement along one direction in F1-12, averaged over directions and over each element's atoms. What remains at 0 K is zero-point motion.

#### The strongest X-ray line, worked through

For 0 1 0, d = 10.1312 Å, so 2θ = 8.72° and sin θ/λ = 0.0494 per Å. Each element's sum is over its atoms in the calculated cell of 54, and holds their phases and thermal factors.

| Element | f (electrons) | Sum, real part | Imaginary part |
| --- | --- | --- | --- |
| O | 7.80 | 1.853 | 2.466 |
| Na | 10.58 | 0.719 | 0.313 |
| K | 18.22 | 2.266 | 0.499 |
| Ag | 46.16 | −5.323 | −1.317 |
| Hg | 78.93 | 0.047 | −3.860 |
| Tl | 79.84 | −0.499 | 3.377 |

Adding f times each sum gives |F| = 227.8 electrons. The line's strength is |F|² times the number of equivalent reflections, 2, times the Lorentz and polarisation factor (1 + cos²2θ)/(sin²θ·cos θ) = 343.0. Neutrons have the same form without the factor 1 + cos²2θ.

#### Lines

From 2θ = 3.1° to 70°, 810 distinct reflections reach 1% of the strongest for X-rays or for neutrons. These are the 150 strongest. Reflections that overlap are listed apart.

| h k l | d (Å) | 2θ (°) | Equivalents | X-ray F (electrons) | X-ray strength (strongest = 100) | Neutron F (fm) | Neutron strength (strongest = 100) |
| --- | --- | --- | --- | --- | --- | --- | --- |
| 0 0 1 | 11.0259 | 8.01 | 2 | 167.8 | 64.4 | 20.4 | 41.5 |
| 0 1 0 | 10.1312 | 8.72 | 2 | 227.8 | 100.0 | 16.8 | 23.9 |
| 0 1 1 | 9.1761 | 9.63 | 2 | 134.4 | 28.5 | 6.8 | 3.2 |
| 1 0 0 | 8.6933 | 10.17 | 2 | 265.5 | 99.7 | 40.1 | 100.0 |
| 1 1 1 | 6.8869 | 12.84 | 2 | 153.0 | 20.6 | 10.1 | 4.0 |
| 1 1 0 | 6.8406 | 12.93 | 2 | 159.4 | 22.1 | 29.2 | 33.0 |
| 1 0 −1 | 6.4715 | 13.67 | 2 | 174.0 | 23.5 | 25.7 | 22.8 |
| 0 1 −1 | 6.4469 | 13.72 | 2 | 181.2 | 25.3 | 15.9 | 8.7 |
| 1 −1 0 | 6.3784 | 13.87 | 2 | 205.8 | 31.9 | 14.0 | 6.5 |
| 1 −1 1 | 5.2358 | 16.92 | 2 | 189.6 | 18.1 | 44.3 | 44.5 |
| 1 1 2 | 5.1813 | 17.10 | 2 | 225.1 | 24.9 | 52.9 | 62.3 |
| 1 1 −1 | 5.1227 | 17.30 | 2 | 90.0 | 3.9 | 30.6 | 20.3 |
| 0 2 0 | 5.0656 | 17.49 | 2 | 324.9 | 49.6 | 25.8 | 14.1 |
| 1 0 2 | 4.9209 | 18.01 | 2 | 353.7 | 55.3 | 32.3 | 20.9 |
| 1 2 1 | 4.8441 | 18.30 | 2 | 351.6 | 52.9 | 48.2 | 45.2 |
| 0 2 2 | 4.5881 | 19.33 | 2 | 184.5 | 13.0 | 35.1 | 21.6 |
| 1 0 −2 | 4.4292 | 20.03 | 2 | 218.3 | 16.9 | 36.0 | 21.1 |
| 2 0 0 | 4.3466 | 20.42 | 2 | 380.9 | 49.6 | 41.3 | 26.9 |
| −1 2 1 | 4.3084 | 20.60 | 2 | 206.9 | 14.3 | 46.8 | 33.9 |
| 0 1 −2 | 4.2706 | 20.78 | 2 | 300.6 | 29.7 | 45.4 | 31.3 |
| 0 2 −1 | 4.1037 | 21.64 | 2 | 248.5 | 18.7 | 32.8 | 15.1 |
| 2 1 0 | 4.1009 | 21.65 | 2 | 244.2 | 18.0 | 32.6 | 15.0 |
| 2 −1 0 | 3.8960 | 22.81 | 2 | 226.6 | 13.9 | 48.4 | 29.7 |
| 1 1 3 | 3.7833 | 23.50 | 2 | 364.3 | 33.8 | 65.1 | 50.7 |
| 1 1 −2 | 3.7451 | 23.74 | 2 | 148.0 | 5.5 | 38.2 | 17.2 |
| 2 −1 1 | 3.6427 | 24.42 | 2 | 200.0 | 9.4 | 37.0 | 15.2 |
| 2 0 2 | 3.6237 | 24.55 | 2 | 213.4 | 10.6 | 37.9 | 15.8 |
| 0 2 3 | 3.6167 | 24.59 | 2 | 284.3 | 18.7 | 49.5 | 26.9 |
| 2 2 1 | 3.6112 | 24.63 | 2 | 186.3 | 8.0 | 39.1 | 16.7 |
| 2 1 −1 | 3.5665 | 24.95 | 2 | 236.9 | 12.6 | 38.4 | 15.7 |
| 1 2 3 | 3.5530 | 25.04 | 2 | 342.6 | 26.2 | 21.5 | 4.9 |
| 1 3 1 | 3.4579 | 25.74 | 2 | 163.0 | 5.6 | 40.0 | 16.1 |
| 0 3 2 | 3.4496 | 25.81 | 2 | 279.6 | 16.4 | 34.5 | 11.9 |
| 2 2 0 | 3.4203 | 26.03 | 2 | 244.1 | 12.2 | 40.0 | 15.8 |
| −1 1 3 | 3.3788 | 26.36 | 2 | 340.2 | 23.2 | 55.2 | 29.2 |
| 0 2 −2 | 3.2234 | 27.65 | 2 | 257.9 | 12.0 | 41.8 | 15.3 |
| −2 1 2 | 3.2228 | 27.66 | 2 | 368.9 | 24.6 | 30.4 | 8.1 |
| 2 −2 0 | 3.1892 | 27.95 | 2 | 388.2 | 26.6 | 44.1 | 16.7 |
| −1 2 3 | 3.1599 | 28.22 | 2 | 381.4 | 25.2 | 102.7 | 89.1 |
| 2 −1 2 | 3.1421 | 28.38 | 2 | 518.9 | 46.1 | 109.4 | 100.0 |
| 0 1 −3 | 3.1304 | 28.49 | 2 | 298.5 | 15.1 | 42.1 | 14.7 |
| 1 −3 0 | 3.0754 | 29.01 | 2 | 365.9 | 21.9 | 40.2 | 12.9 |
| 0 3 3 | 3.0587 | 29.17 | 2 | 145.4 | 3.4 | 59.8 | 28.4 |
| 2 2 3 | 3.0367 | 29.39 | 2 | 498.4 | 39.5 | 63.0 | 31.0 |
| 2 2 −1 | 3.0052 | 29.70 | 2 | 100.2 | 1.6 | 47.8 | 17.5 |
| 1 2 −2 | 3.0001 | 29.76 | 2 | 444.4 | 30.5 | 67.0 | 34.3 |
| 2 −2 1 | 2.9632 | 30.14 | 2 | 317.9 | 15.2 | 33.6 | 8.4 |
| 2 1 −2 | 2.9588 | 30.18 | 2 | 568.4 | 48.5 | 71.4 | 37.9 |
| −2 2 2 | 2.9294 | 30.49 | 2 | 438.4 | 28.2 | 65.5 | 31.3 |
| 2 3 2 | 2.9154 | 30.64 | 2 | 353.7 | 18.2 | 38.7 | 10.8 |
| 3 1 1 | 2.9001 | 30.81 | 2 | 285.8 | 11.7 | 64.2 | 29.5 |
| 1 1 4 | 2.8997 | 30.81 | 2 | 278.7 | 11.1 | 74.9 | 40.1 |
| 3 0 1 | 2.8861 | 30.96 | 2 | 208.8 | 6.2 | 50.9 | 18.4 |
| 0 2 4 | 2.8648 | 31.20 | 2 | 376.4 | 19.8 | 58.7 | 24.1 |
| 3 1 0 | 2.8396 | 31.48 | 2 | 386.5 | 20.5 | 40.2 | 11.1 |
| 1 3 −1 | 2.8282 | 31.61 | 2 | 38.7 | 0.2 | 51.2 | 17.8 |
| 1 −3 1 | 2.7755 | 32.23 | 2 | 765.2 | 76.3 | 81.0 | 43.1 |
| 3 1 2 | 2.7712 | 32.28 | 2 | 361.7 | 17.0 | 59.6 | 23.2 |
| 0 0 4 | 2.7565 | 32.45 | 2 | 534.4 | 36.7 | 83.9 | 45.7 |
| −1 3 3 | 2.7504 | 32.53 | 2 | 614.7 | 48.3 | 88.1 | 50.1 |
| 3 −1 0 | 2.7354 | 32.71 | 2 | 175.8 | 3.9 | 63.8 | 26.0 |
| 2 3 3 | 2.7149 | 32.97 | 2 | 517.3 | 33.2 | 65.0 | 26.6 |
| −2 1 3 | 2.7101 | 33.03 | 2 | 396.3 | 19.4 | 59.9 | 22.6 |
| 3 0 2 | 2.6970 | 33.19 | 2 | 551.5 | 37.2 | 104.5 | 67.9 |
| 0 4 1 | 2.6751 | 33.47 | 2 | 498.9 | 29.9 | 78.6 | 37.9 |
| −1 1 4 | 2.6584 | 33.69 | 2 | 302.2 | 10.8 | 65.0 | 25.6 |
| 3 2 2 | 2.6495 | 33.80 | 2 | 519.5 | 31.7 | 62.3 | 23.3 |
| 1 4 1 | 2.6340 | 34.01 | 2 | 412.8 | 19.8 | 73.2 | 31.8 |
| −2 3 1 | 2.6259 | 34.12 | 2 | 356.8 | 14.7 | 63.3 | 23.7 |
| 2 1 4 | 2.6051 | 34.40 | 2 | 266.9 | 8.1 | 60.3 | 21.2 |
| −2 2 3 | 2.5793 | 34.75 | 2 | 416.8 | 19.2 | 47.7 | 13.0 |
| 2 2 −2 | 2.5613 | 35.00 | 2 | 460.4 | 23.1 | 74.3 | 31.2 |
| 1 4 3 | 2.5289 | 35.47 | 2 | 349.1 | 12.9 | 52.4 | 15.1 |
| 0 3 −2 | 2.5227 | 35.56 | 2 | 397.2 | 16.6 | 81.0 | 35.9 |
| −1 4 1 | 2.4860 | 36.10 | 2 | 403.5 | 16.6 | 52.5 | 14.7 |
| 2 3 −1 | 2.4820 | 36.16 | 2 | 387.6 | 15.2 | 80.6 | 34.5 |
| 3 −1 2 | 2.4677 | 36.38 | 2 | 420.9 | 17.7 | 71.5 | 26.8 |
| 2 0 4 | 2.4605 | 36.49 | 2 | 564.3 | 31.7 | 69.3 | 25.1 |
| 1 3 −2 | 2.4225 | 37.08 | 2 | 338.8 | 11.0 | 75.3 | 28.8 |
| −3 2 1 | 2.4183 | 37.15 | 2 | 349.7 | 11.7 | 90.3 | 41.3 |
| 3 0 3 | 2.4158 | 37.19 | 2 | 437.2 | 18.2 | 93.6 | 44.2 |
| 2 4 1 | 2.3905 | 37.60 | 2 | 274.0 | 7.0 | 79.1 | 30.9 |
| 3 3 1 | 2.3903 | 37.60 | 2 | 426.5 | 16.9 | 64.2 | 20.4 |
| 3 2 −1 | 2.3830 | 37.72 | 2 | 332.2 | 10.2 | 61.5 | 18.6 |
| 3 −2 1 | 2.3515 | 38.24 | 2 | 170.8 | 2.6 | 60.0 | 17.3 |
| 0 2 5 | 2.3332 | 38.56 | 2 | 403.0 | 14.3 | 72.0 | 24.5 |
| −2 3 3 | 2.3315 | 38.58 | 2 | 323.4 | 9.2 | 85.5 | 34.5 |
| 1 1 5 | 2.3284 | 38.64 | 2 | 578.0 | 29.3 | 126.9 | 75.8 |
| 1 4 4 | 2.3115 | 38.93 | 2 | 391.4 | 13.2 | 61.4 | 17.5 |
| 0 4 4 | 2.2940 | 39.24 | 2 | 411.9 | 14.4 | 69.7 | 22.3 |
| −3 2 2 | 2.2897 | 39.32 | 2 | 530.6 | 23.7 | 99.7 | 45.3 |
| 3 3 0 | 2.2802 | 39.49 | 2 | 283.4 | 6.7 | 57.8 | 15.1 |
| 1 4 −1 | 2.2490 | 40.06 | 2 | 283.1 | 6.5 | 60.8 | 16.3 |
| 0 3 5 | 2.2253 | 40.51 | 2 | 367.6 | 10.7 | 70.7 | 21.6 |
| 1 0 5 | 2.1991 | 41.01 | 2 | 325.5 | 8.1 | 62.4 | 16.5 |
| 2 3 −2 | 2.1816 | 41.35 | 2 | 485.6 | 17.8 | 115.2 | 55.3 |
| −3 1 3 | 2.1761 | 41.46 | 2 | 427.6 | 13.7 | 68.9 | 19.7 |
| 4 0 0 | 2.1733 | 41.52 | 2 | 279.6 | 5.8 | 71.1 | 21.0 |
| 0 5 2 | 2.1539 | 41.91 | 2 | 671.8 | 33.0 | 132.2 | 71.2 |
| 1 5 2 | 2.1521 | 41.95 | 2 | 267.7 | 5.2 | 61.8 | 15.5 |
| 4 1 2 | 2.1497 | 42.00 | 2 | 487.7 | 17.3 | 85.0 | 29.3 |
| −3 3 1 | 2.1397 | 42.20 | 2 | 360.9 | 9.4 | 72.2 | 21.0 |
| 0 2 −4 | 2.1353 | 42.29 | 2 | 444.7 | 14.2 | 88.6 | 31.5 |
| 4 2 1 | 2.1119 | 42.78 | 2 | 260.7 | 4.7 | 73.9 | 21.5 |
| 4 0 −1 | 2.0869 | 43.32 | 2 | 357.4 | 8.7 | 85.4 | 28.0 |
| 1 0 −5 | 2.0808 | 43.46 | 2 | 409.8 | 11.3 | 70.8 | 19.2 |
| 3 4 1 | 2.0747 | 43.59 | 2 | 579.2 | 22.5 | 99.1 | 37.3 |
| 2 4 −1 | 2.0699 | 43.70 | 2 | 440.7 | 12.9 | 104.4 | 41.2 |
| 1 4 5 | 2.0655 | 43.79 | 2 | 471.2 | 14.7 | 100.9 | 38.4 |
| 4 2 0 | 2.0505 | 44.13 | 2 | 159.4 | 1.7 | 63.9 | 15.2 |
| 0 4 5 | 2.0426 | 44.31 | 2 | 364.2 | 8.6 | 103.0 | 39.2 |
| 2 5 2 | 2.0296 | 44.61 | 2 | 477.5 | 14.5 | 94.1 | 32.3 |
| 0 1 −5 | 2.0168 | 44.91 | 2 | 303.3 | 5.8 | 78.7 | 22.4 |
| 1 5 0 | 2.0049 | 45.19 | 2 | 301.7 | 5.6 | 72.4 | 18.7 |
| 0 5 4 | 1.9868 | 45.62 | 2 | 320.5 | 6.2 | 70.9 | 17.7 |
| 4 3 1 | 1.9596 | 46.29 | 2 | 389.1 | 8.8 | 90.6 | 28.1 |
| 4 −2 0 | 1.9480 | 46.59 | 2 | 311.6 | 5.6 | 72.7 | 17.9 |
| 2 2 −4 | 1.8726 | 48.58 | 2 | 342.1 | 6.1 | 73.7 | 17.1 |
| 2 3 6 | 1.8620 | 48.87 | 2 | 299.2 | 4.6 | 79.5 | 19.7 |
| 4 −1 3 | 1.8533 | 49.12 | 2 | 238.8 | 2.9 | 88.3 | 24.2 |
| 1 −3 4 | 1.8234 | 49.98 | 2 | 258.7 | 3.3 | 78.5 | 18.5 |
| 4 0 4 | 1.8119 | 50.32 | 2 | 407.3 | 8.0 | 101.5 | 30.6 |
| 1 6 2 | 1.7981 | 50.73 | 2 | 395.8 | 7.4 | 102.1 | 30.6 |
| 1 3 −4 | 1.7946 | 50.84 | 2 | 329.1 | 5.1 | 82.2 | 19.7 |
| 1 −4 3 | 1.7806 | 51.27 | 2 | 502.0 | 11.7 | 108.5 | 33.9 |
| 1 4 −3 | 1.7759 | 51.41 | 2 | 437.5 | 8.8 | 81.5 | 19.0 |
| 4 −3 0 | 1.7715 | 51.55 | 2 | 367.1 | 6.2 | 76.2 | 16.6 |
| 5 0 2 | 1.7162 | 53.34 | 2 | 300.0 | 3.8 | 75.4 | 15.4 |
| −3 1 5 | 1.7022 | 53.81 | 2 | 396.6 | 6.5 | 93.9 | 23.5 |
| 1 5 6 | 1.6961 | 54.02 | 2 | 266.1 | 2.9 | 78.7 | 16.4 |
| 3 2 −4 | 1.6718 | 54.87 | 2 | 301.8 | 3.6 | 80.4 | 16.7 |
| 3 0 −5 | 1.6643 | 55.14 | 2 | 300.2 | 3.5 | 86.1 | 19.0 |
| 0 1 7 | 1.6436 | 55.89 | 2 | 314.8 | 3.8 | 89.2 | 20.0 |
| −3 5 2 | 1.6369 | 56.15 | 2 | 263.1 | 2.6 | 98.6 | 24.2 |
| −4 4 1 | 1.6079 | 57.25 | 2 | 285.6 | 2.9 | 81.0 | 15.8 |
| −2 6 2 | 1.5964 | 57.70 | 2 | 373.8 | 5.0 | 79.6 | 15.1 |
| 5 3 0 | 1.5923 | 57.86 | 2 | 351.6 | 4.4 | 90.7 | 19.5 |
| 2 −5 2 | 1.5877 | 58.05 | 2 | 394.2 | 5.4 | 92.1 | 20.0 |
| 5 1 −2 | 1.5776 | 58.46 | 2 | 405.9 | 5.7 | 116.4 | 31.7 |
| 4 1 −4 | 1.5622 | 59.09 | 2 | 330.7 | 3.7 | 80.4 | 14.9 |
| 2 −6 0 | 1.5377 | 60.13 | 2 | 322.7 | 3.4 | 85.1 | 16.2 |
| 5 2 5 | 1.5111 | 61.30 | 2 | 430.6 | 5.7 | 102.6 | 22.9 |
| −2 3 7 | 1.4756 | 62.93 | 2 | 382.7 | 4.3 | 88.9 | 16.5 |
| 4 5 6 | 1.4457 | 64.39 | 2 | 489.7 | 6.7 | 113.7 | 26.2 |
| 4 −3 4 | 1.4364 | 64.86 | 2 | 410.9 | 4.6 | 95.9 | 18.4 |
| 4 3 7 | 1.4322 | 65.07 | 2 | 475.3 | 6.1 | 111.4 | 24.7 |
| 3 −4 4 | 1.4224 | 65.58 | 2 | 322.8 | 2.8 | 91.2 | 16.4 |
| 5 3 6 | 1.4026 | 66.62 | 2 | 384.0 | 3.8 | 92.1 | 16.4 |
| 4 −4 3 | 1.3984 | 66.85 | 2 | 350.7 | 3.2 | 89.3 | 15.3 |
| −4 5 4 | 1.3661 | 68.65 | 2 | 362.6 | 3.2 | 92.6 | 15.9 |

### Limits

As a test, six supercells were drawn from the harmonic phonons' own distribution of displacements, with zero-point motion. This is the rms force that the harmonic constants miss in them, as a share of the whole, at the first of 100, 300 and 600 K where it passes 40%. The test's supercell is smaller than the phonons', and has harmonic constants of its own. A large share need not shift an element's mean frequency much.

| T (K) | All atoms of F1-12 | O | Na | K | Ag | Hg | Tl |
| --- | --- | --- | --- | --- | --- | --- | --- |
| 600 | 48% | 45% | 44% | 53% | 63% | 46% | 39% |

Texture, absorption, anomalous scattering and diffuse scattering are left out. Neutrons are strongly absorbed by natural Hg, and that absorption is left out. In F1-12 48% of the rms force at 600 K isn't harmonic, so its values at that temperature and above are rough. No separate long-range electric term is added to the phonons, so the splitting of longitudinal from transverse optical modes is missing at Γ and rough near it.

## Local structure and the atoms' vibrations of polymorph F1-12

The phonons here are calculated in the learned interatomic potential that was used for the structure search.

Total scattering and X-ray absorption fine structure see distances between atoms, blurred by vibration. Neighbours tend to move together, so the blur is less than their separate motions would give. For two atoms joined by the unit vector d, the mean square relative displacement is σ² = d·U₁·d + d·U₂·d − 2⟨(d·u₁)(d·u₂)⟩, where U is an atom's own mean square displacement and the last term is summed over all the phonons with their phases.

### Polymorph F1-12

The phonons are the learned potential's, from a supercell of 2268 atoms and a mesh of 8×6×6 wave vectors. Distances are those of its static structure, with no thermal expansion.

#### Near contacts

Each row is a set of contacts that symmetry makes equal, in the first shell of its two elements. Two elements are listed if their shortest distance is within 1.25 times the larger of their nearest-neighbour distances. A shell ends at the widest gap in their distances that begins within 1.35 times the shortest. σ² is in Å². The last column is the share of the two atoms' separate motion at 300 K that their moving together removes.

| Pair | Length (Å) | In the primitive cell | σ² at 20 K | σ² at 100 K | σ² at 200 K | σ² at 300 K | σ² at 450 K | σ² at 600 K | Correlation |
| --- | --- | --- | --- | --- | --- | --- | --- | --- | --- |
| Na–O | 2.206 | 1 | 0.0044 | 0.0048 | 0.0060 | 0.0076 | 0.0103 | 0.0132 | 64% |
| Na–O | 2.239 | 1 | 0.0054 | 0.0056 | 0.0069 | 0.0088 | 0.0120 | 0.0155 | 73% |
| Na–O | 2.245 | 1 | 0.0052 | 0.0056 | 0.0070 | 0.0090 | 0.0124 | 0.0161 | 69% |
| Na–O | 2.245 | 1 | 0.0053 | 0.0056 | 0.0071 | 0.0091 | 0.0125 | 0.0161 | 67% |
| Na–O | 2.249 | 1 | 0.0053 | 0.0056 | 0.0067 | 0.0085 | 0.0117 | 0.0151 | 67% |
| Na–O | 2.275 | 1 | 0.0060 | 0.0064 | 0.0081 | 0.0106 | 0.0147 | 0.0191 | 72% |
| Na–O | 2.288 | 1 | 0.0058 | 0.0062 | 0.0079 | 0.0102 | 0.0142 | 0.0184 | 65% |
| Na–O | 2.291 | 1 | 0.0061 | 0.0064 | 0.0080 | 0.0104 | 0.0145 | 0.0188 | 66% |
| Na–O | 2.295 | 1 | 0.0062 | 0.0066 | 0.0084 | 0.0110 | 0.0154 | 0.0199 | 67% |
| Na–O | 2.296 | 1 | 0.0061 | 0.0065 | 0.0083 | 0.0109 | 0.0152 | 0.0198 | 68% |
| Na–O | 2.300 | 1 | 0.0061 | 0.0065 | 0.0084 | 0.0110 | 0.0154 | 0.0200 | 65% |
| Na–O | 2.313 | 1 | 0.0056 | 0.0062 | 0.0082 | 0.0107 | 0.0150 | 0.0194 | 52% |
| Na–O | 2.316 | 1 | 0.0062 | 0.0068 | 0.0088 | 0.0117 | 0.0164 | 0.0213 | 62% |
| Na–O | 2.317 | 1 | 0.0061 | 0.0070 | 0.0097 | 0.0131 | 0.0185 | 0.0242 | 57% |
| Na–O | 2.330 | 1 | 0.0066 | 0.0070 | 0.0092 | 0.0121 | 0.0171 | 0.0222 | 61% |
| Na–O | 2.330 | 1 | 0.0065 | 0.0070 | 0.0092 | 0.0121 | 0.0171 | 0.0222 | 61% |
| Na–O | 2.333 | 1 | 0.0068 | 0.0074 | 0.0098 | 0.0131 | 0.0185 | 0.0241 | 63% |
| Na–O | 2.333 | 1 | 0.0063 | 0.0069 | 0.0090 | 0.0119 | 0.0167 | 0.0217 | 57% |
| Na–O | 2.334 | 1 | 0.0066 | 0.0072 | 0.0095 | 0.0127 | 0.0179 | 0.0233 | 60% |
| Na–O | 2.337 | 1 | 0.0067 | 0.0073 | 0.0097 | 0.0130 | 0.0183 | 0.0239 | 62% |
| Na–O | 2.361 | 1 | 0.0066 | 0.0073 | 0.0097 | 0.0130 | 0.0183 | 0.0239 | 54% |
| Na–O | 2.368 | 1 | 0.0067 | 0.0082 | 0.0120 | 0.0164 | 0.0235 | 0.0308 | 51% |
| Na–O | 2.391 | 1 | 0.0069 | 0.0075 | 0.0102 | 0.0136 | 0.0193 | 0.0252 | 52% |
| Na–O | 2.425 | 1 | 0.0074 | 0.0097 | 0.0146 | 0.0202 | 0.0292 | 0.0383 | 36% |
| Na–O | 2.443 | 1 | 0.0080 | 0.0095 | 0.0139 | 0.0192 | 0.0276 | 0.0363 | 46% |
| Na–O | 2.462 | 1 | 0.0067 | 0.0083 | 0.0120 | 0.0165 | 0.0236 | 0.0309 | 29% |
| Na–O | 2.464 | 1 | 0.0092 | 0.0111 | 0.0167 | 0.0233 | 0.0338 | 0.0445 | 43% |
| Na–O | 2.497 | 1 | 0.0086 | 0.0121 | 0.0195 | 0.0276 | 0.0403 | 0.0532 | 33% |
| Na–O | 2.500 | 1 | 0.0087 | 0.0113 | 0.0175 | 0.0246 | 0.0358 | 0.0471 | 28% |
| K–O | 2.481 | 1 | 0.0047 | 0.0050 | 0.0063 | 0.0082 | 0.0114 | 0.0148 | 81% |
| K–O | 2.527 | 1 | 0.0052 | 0.0057 | 0.0074 | 0.0098 | 0.0138 | 0.0179 | 72% |
| K–O | 2.589 | 1 | 0.0062 | 0.0069 | 0.0096 | 0.0130 | 0.0186 | 0.0243 | 67% |
| K–O | 2.592 | 1 | 0.0054 | 0.0065 | 0.0094 | 0.0129 | 0.0184 | 0.0240 | 57% |
| K–O | 2.640 | 1 | 0.0057 | 0.0077 | 0.0118 | 0.0164 | 0.0237 | 0.0311 | 49% |
| K–O | 2.648 | 1 | 0.0056 | 0.0067 | 0.0095 | 0.0129 | 0.0185 | 0.0242 | 55% |
| K–O | 2.681 | 1 | 0.0072 | 0.0085 | 0.0126 | 0.0174 | 0.0252 | 0.0331 | 60% |
| K–O | 2.681 | 1 | 0.0064 | 0.0082 | 0.0125 | 0.0175 | 0.0253 | 0.0332 | 51% |
| K–O | 2.694 | 1 | 0.0069 | 0.0091 | 0.0141 | 0.0198 | 0.0288 | 0.0380 | 50% |
| K–O | 2.695 | 1 | 0.0071 | 0.0087 | 0.0131 | 0.0183 | 0.0265 | 0.0348 | 54% |
| K–O | 2.721 | 1 | 0.0066 | 0.0083 | 0.0125 | 0.0174 | 0.0252 | 0.0331 | 44% |
| K–O | 2.746 | 1 | 0.0069 | 0.0102 | 0.0167 | 0.0237 | 0.0347 | 0.0458 | 39% |
| K–O | 2.752 | 1 | 0.0084 | 0.0109 | 0.0172 | 0.0244 | 0.0357 | 0.0471 | 47% |
| K–O | 2.758 | 1 | 0.0069 | 0.0116 | 0.0199 | 0.0286 | 0.0420 | 0.0555 | 32% |
| K–O | 2.813 | 1 | 0.0085 | 0.0124 | 0.0203 | 0.0291 | 0.0428 | 0.0565 | 33% |
| K–O | 2.815 | 1 | 0.0081 | 0.0112 | 0.0181 | 0.0257 | 0.0377 | 0.0498 | 34% |
| K–O | 2.828 | 1 | 0.0089 | 0.0131 | 0.0218 | 0.0313 | 0.0459 | 0.0608 | 36% |
| K–O | 2.836 | 1 | 0.0086 | 0.0134 | 0.0227 | 0.0327 | 0.0481 | 0.0637 | 27% |
| K–O | 2.854 | 1 | 0.0098 | 0.0143 | 0.0239 | 0.0345 | 0.0508 | 0.0672 | 35% |
| K–O | 2.862 | 1 | 0.0079 | 0.0108 | 0.0172 | 0.0244 | 0.0356 | 0.0471 | 25% |
| K–O | 2.881 | 1 | 0.0102 | 0.0152 | 0.0256 | 0.0370 | 0.0545 | 0.0723 | 17% |
| K–O | 2.903 | 1 | 0.0090 | 0.0126 | 0.0205 | 0.0294 | 0.0431 | 0.0570 | 33% |
| K–O | 2.915 | 1 | 0.0090 | 0.0132 | 0.0219 | 0.0314 | 0.0461 | 0.0610 | 24% |
| K–O | 2.937 | 1 | 0.0097 | 0.0138 | 0.0230 | 0.0330 | 0.0485 | 0.0643 | 28% |
| K–O | 2.993 | 1 | 0.0106 | 0.0179 | 0.0313 | 0.0455 | 0.0672 | 0.0892 | 1% |
| K–O | 3.060 | 1 | 0.0104 | 0.0178 | 0.0311 | 0.0452 | 0.0669 | 0.0888 | 7% |
| K–O | 3.088 | 1 | 0.0119 | 0.0207 | 0.0367 | 0.0536 | 0.0794 | 0.1054 | 2% |
| K–O | 3.131 | 1 | 0.0111 | 0.0189 | 0.0331 | 0.0482 | 0.0713 | 0.0946 | 1% |
| Ag–O | 2.098 | 1 | 0.0029 | 0.0030 | 0.0034 | 0.0042 | 0.0055 | 0.0070 | 84% |
| Ag–O | 2.147 | 1 | 0.0031 | 0.0033 | 0.0039 | 0.0048 | 0.0065 | 0.0083 | 79% |
| Ag–O | 2.186 | 1 | 0.0036 | 0.0037 | 0.0045 | 0.0057 | 0.0078 | 0.0100 | 82% |
| Ag–O | 2.213 | 1 | 0.0039 | 0.0041 | 0.0051 | 0.0066 | 0.0091 | 0.0118 | 82% |
| Ag–O | 2.231 | 1 | 0.0038 | 0.0042 | 0.0054 | 0.0070 | 0.0098 | 0.0127 | 73% |
| Ag–O | 2.265 | 1 | 0.0041 | 0.0047 | 0.0062 | 0.0082 | 0.0115 | 0.0150 | 71% |
| Ag–O | 2.432 | 1 | 0.0047 | 0.0073 | 0.0118 | 0.0167 | 0.0243 | 0.0320 | 38% |
| Hg–O | 1.964 | 1 | 0.0018 | 0.0019 | 0.0019 | 0.0021 | 0.0026 | 0.0031 | 91% |
| Hg–O | 1.990 | 1 | 0.0020 | 0.0020 | 0.0021 | 0.0024 | 0.0029 | 0.0036 | 88% |
| Hg–O | 1.992 | 1 | 0.0020 | 0.0020 | 0.0021 | 0.0024 | 0.0029 | 0.0036 | 90% |
| Hg–O | 2.009 | 1 | 0.0020 | 0.0020 | 0.0022 | 0.0025 | 0.0031 | 0.0038 | 87% |
| Hg–O | 2.050 | 1 | 0.0023 | 0.0024 | 0.0026 | 0.0030 | 0.0039 | 0.0048 | 88% |
| Hg–O | 2.054 | 1 | 0.0024 | 0.0024 | 0.0026 | 0.0031 | 0.0040 | 0.0050 | 88% |
| Hg–O | 2.142 | 1 | 0.0030 | 0.0032 | 0.0039 | 0.0049 | 0.0067 | 0.0086 | 83% |
| Hg–O | 2.152 | 1 | 0.0029 | 0.0030 | 0.0035 | 0.0043 | 0.0058 | 0.0074 | 81% |
| Hg–O | 2.256 | 1 | 0.0035 | 0.0040 | 0.0053 | 0.0069 | 0.0096 | 0.0125 | 73% |
| Tl–O | 2.123 | 1 | 0.0026 | 0.0026 | 0.0029 | 0.0035 | 0.0046 | 0.0058 | 83% |
| Tl–O | 2.163 | 1 | 0.0027 | 0.0028 | 0.0032 | 0.0039 | 0.0052 | 0.0066 | 82% |
| Tl–O | 2.165 | 1 | 0.0027 | 0.0028 | 0.0033 | 0.0040 | 0.0053 | 0.0068 | 79% |
| Tl–O | 2.175 | 1 | 0.0027 | 0.0029 | 0.0034 | 0.0042 | 0.0056 | 0.0072 | 80% |
| Tl–O | 2.184 | 1 | 0.0029 | 0.0030 | 0.0035 | 0.0043 | 0.0057 | 0.0073 | 86% |
| Tl–O | 2.219 | 1 | 0.0028 | 0.0032 | 0.0040 | 0.0051 | 0.0070 | 0.0091 | 77% |
| Tl–O | 2.230 | 1 | 0.0032 | 0.0036 | 0.0046 | 0.0059 | 0.0081 | 0.0105 | 71% |
| Tl–O | 2.237 | 1 | 0.0029 | 0.0033 | 0.0041 | 0.0053 | 0.0073 | 0.0094 | 76% |
| Tl–O | 2.249 | 1 | 0.0033 | 0.0037 | 0.0047 | 0.0061 | 0.0085 | 0.0110 | 76% |
| Tl–O | 2.257 | 1 | 0.0033 | 0.0035 | 0.0044 | 0.0056 | 0.0077 | 0.0100 | 78% |
| Tl–O | 2.266 | 1 | 0.0033 | 0.0039 | 0.0051 | 0.0067 | 0.0094 | 0.0121 | 76% |
| Tl–O | 2.268 | 1 | 0.0032 | 0.0037 | 0.0048 | 0.0063 | 0.0088 | 0.0113 | 73% |
| Tl–O | 2.305 | 1 | 0.0033 | 0.0038 | 0.0050 | 0.0065 | 0.0090 | 0.0117 | 74% |
| Tl–O | 2.318 | 1 | 0.0037 | 0.0043 | 0.0057 | 0.0075 | 0.0106 | 0.0138 | 70% |
| Tl–O | 2.336 | 1 | 0.0038 | 0.0044 | 0.0058 | 0.0078 | 0.0109 | 0.0142 | 77% |
| Tl–O | 2.347 | 1 | 0.0041 | 0.0048 | 0.0065 | 0.0088 | 0.0124 | 0.0162 | 70% |
| Tl–O | 2.350 | 1 | 0.0041 | 0.0047 | 0.0063 | 0.0084 | 0.0119 | 0.0156 | 72% |
| Tl–O | 2.368 | 1 | 0.0041 | 0.0051 | 0.0073 | 0.0100 | 0.0143 | 0.0187 | 60% |
| Tl–O | 2.405 | 1 | 0.0050 | 0.0058 | 0.0084 | 0.0115 | 0.0165 | 0.0217 | 64% |
| Tl–O | 2.457 | 1 | 0.0048 | 0.0059 | 0.0087 | 0.0120 | 0.0173 | 0.0228 | 65% |
| Tl–O | 2.492 | 1 | 0.0050 | 0.0066 | 0.0101 | 0.0142 | 0.0205 | 0.0271 | 70% |
| K–Na | 3.093 | 1 | 0.0060 | 0.0076 | 0.0117 | 0.0165 | 0.0240 | 0.0316 | 45% |
| K–Na | 3.124 | 1 | 0.0063 | 0.0084 | 0.0132 | 0.0188 | 0.0274 | 0.0362 | 47% |
| K–Na | 3.132 | 1 | 0.0068 | 0.0102 | 0.0169 | 0.0243 | 0.0357 | 0.0473 | 48% |
| K–Na | 3.160 | 1 | 0.0065 | 0.0084 | 0.0133 | 0.0189 | 0.0275 | 0.0364 | 45% |
| K–Na | 3.244 | 1 | 0.0068 | 0.0093 | 0.0150 | 0.0214 | 0.0313 | 0.0413 | 40% |
| K–Na | 3.273 | 1 | 0.0063 | 0.0081 | 0.0127 | 0.0180 | 0.0263 | 0.0347 | 40% |
| K–Na | 3.307 | 1 | 0.0071 | 0.0099 | 0.0161 | 0.0231 | 0.0338 | 0.0448 | 41% |
| K–Na | 3.346 | 1 | 0.0073 | 0.0106 | 0.0176 | 0.0253 | 0.0371 | 0.0492 | 37% |
| K–Na | 3.566 | 1 | 0.0071 | 0.0108 | 0.0179 | 0.0258 | 0.0379 | 0.0502 | 30% |
| K–Na | 3.580 | 1 | 0.0077 | 0.0119 | 0.0201 | 0.0291 | 0.0429 | 0.0568 | 25% |
| K–Na | 3.592 | 1 | 0.0077 | 0.0117 | 0.0198 | 0.0285 | 0.0420 | 0.0557 | 30% |
| K–Na | 3.603 | 1 | 0.0079 | 0.0117 | 0.0196 | 0.0283 | 0.0417 | 0.0552 | 38% |

Where a shell is narrow, a measurement sees its thermal σ² and the static variance of its lengths added together. By kind, and split at any gap of over 0.2 Å, these are:

| Pair | Contacts in the primitive cell | Mean length (Å) | Static variance (Å²) | Thermal σ² at 20 K (Å²) | At 300 K | Range of lengths (Å) | Range of σ² at 300 K |
| --- | --- | --- | --- | --- | --- | --- | --- |
| Na–O | 29 | 2.337 | 0.0060 | 0.0065 | 0.0135 | 2.206 to 2.500 | 0.0076 to 0.0276 |
| K–O | 28 | 2.790 | 0.0261 | 0.0080 | 0.0265 | 2.481 to 3.131 | 0.0082 to 0.0536 |
| Ag–O | 7 | 2.225 | 0.0098 | 0.0037 | 0.0076 | 2.098 to 2.432 | 0.0042 to 0.0167 |
| Hg–O | 9 | 2.068 | 0.0083 | 0.0024 | 0.0035 | 1.964 to 2.256 | 0.0021 to 0.0069 |
| Tl–O | 21 | 2.282 | 0.0093 | 0.0035 | 0.0070 | 2.123 to 2.492 | 0.0035 to 0.0142 |
| K–Na from 3.09 Å | 8 | 3.210 | 0.0078 | 0.0066 | 0.0208 | 3.093 to 3.346 | 0.0165 to 0.0253 |
| K–Na from 3.57 Å | 4 | 3.585 | 0.0002 | 0.0076 | 0.0279 | 3.566 to 3.603 | 0.0258 to 0.0291 |

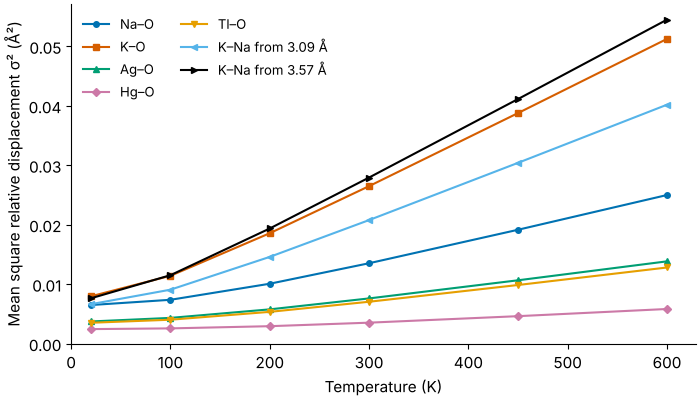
The mean σ² of each kind of near contact in F1-12. A stiff bond has a small value that rises slowly.

#### Pair distribution

Every pair within 13.5 Å adds a Gaussian of variance σ² at its distance. With ρᵢⱼ(r) the pairs of two elements per Å and per atom, each counted from both of its atoms, ρ the atoms per Å³ and w an element's weight, G(r) = Σ wᵢ·wⱼ·ρᵢⱼ(r)/(⟨w⟩²·r) − 4πr·ρ. Here ρ = 1/19.003. For X-rays w is taken as the atomic number, and for neutrons it is the natural element's scattering length in pymatgen's table. At 300 K, in 1/Å²:

| r (Å) | X-rays | neutrons |
| --- | --- | --- |
| 1.20 | −0.79 | −0.79 |
| 1.30 | −0.86 | −0.86 |
| 1.40 | −0.93 | −0.93 |
| 1.50 | −0.99 | −0.99 |
| 1.60 | −1.06 | −1.06 |
| 1.70 | −1.12 | −1.12 |
| 1.80 | −1.19 | −1.19 |
| 1.90 | −1.18 | −1.02 |
| 2.00 | −0.89 | 0.03 |
| 2.10 | −0.81 | 0.21 |
| 2.20 | −0.55 | 0.98 |
| 2.30 | −0.76 | 0.69 |
| 2.40 | −1.10 | −0.09 |
| 2.50 | −1.22 | −0.56 |
| 2.60 | −0.35 | −0.41 |
| 2.70 | 0.89 | −0.01 |
| 2.80 | 1.20 | 0.09 |
| 2.90 | 1.13 | 0.17 |
| 3.00 | 0.77 | 0.19 |
| 3.10 | 0.78 | 0.42 |
| 3.20 | 1.29 | 0.77 |
| 3.30 | 1.54 | 0.84 |
| 3.40 | 1.34 | 0.65 |
| 3.50 | 0.98 | 0.35 |
| 3.60 | 0.43 | 0.02 |
| 3.70 | −0.07 | −0.23 |
| 3.80 | −0.48 | −0.38 |
| 3.90 | −0.78 | −0.42 |
| 4.00 | −0.97 | −0.41 |
| 4.10 | −1.03 | −0.45 |
| 4.20 | −0.93 | −0.46 |
| 4.30 | −0.60 | −0.35 |
| 4.40 | −0.12 | −0.16 |
| 4.50 | 0.21 | 0.03 |
| 4.60 | 0.34 | 0.24 |
| 4.70 | 0.39 | 0.47 |
| 4.80 | 0.17 | 0.45 |
| 4.90 | −0.17 | 0.15 |
| 5.00 | −0.37 | −0.11 |
| 5.10 | −0.48 | −0.21 |
| 5.20 | −0.62 | −0.22 |
| 5.30 | −0.70 | −0.21 |
| 5.40 | −0.54 | −0.17 |
| 5.50 | −0.19 | −0.10 |
| 5.60 | 0.08 | −0.02 |
| 5.70 | 0.20 | 0.03 |
| 5.80 | 0.32 | 0.08 |
| 5.90 | 0.52 | 0.13 |
| 6.00 | 0.69 | 0.18 |
| 6.10 | 0.76 | 0.21 |
| 6.20 | 0.68 | 0.21 |
| 6.30 | 0.48 | 0.15 |
| 6.40 | 0.32 | 0.09 |
| 6.50 | 0.19 | 0.02 |
| 6.60 | −0.02 | −0.10 |
| 6.70 | −0.26 | −0.18 |
| 6.80 | −0.29 | −0.11 |
| 6.90 | −0.06 | 0.10 |
| 7.00 | 0.22 | 0.30 |
| 7.10 | 0.27 | 0.34 |
| 7.20 | 0.07 | 0.26 |
| 7.30 | −0.19 | 0.12 |
| 7.40 | −0.41 | −0.03 |
| 7.50 | −0.57 | −0.22 |
| 7.60 | −0.65 | −0.35 |
| 7.70 | −0.59 | −0.37 |
| 7.80 | −0.47 | −0.31 |
| 7.90 | −0.47 | −0.28 |
| 8.00 | −0.60 | −0.30 |

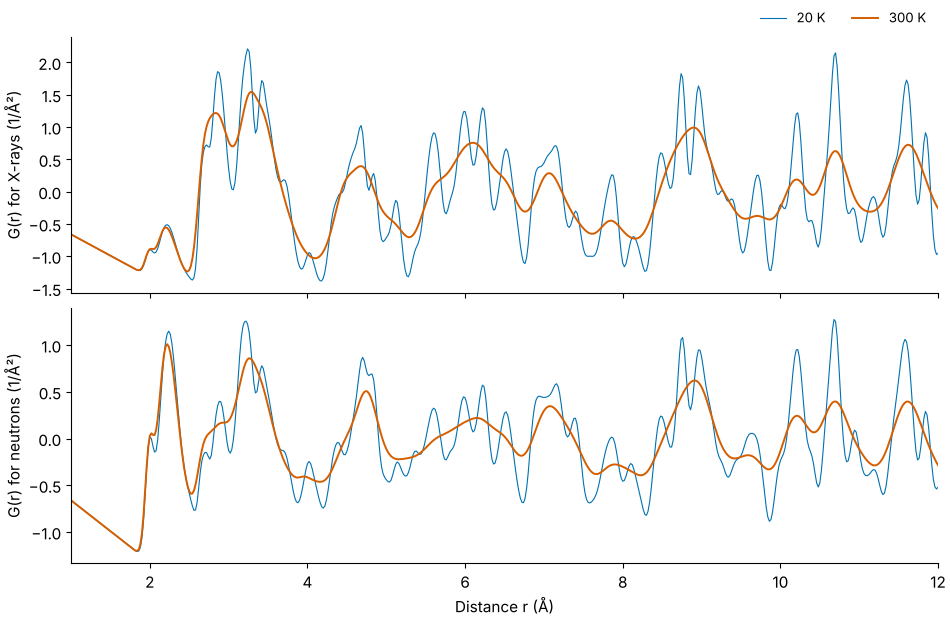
The reduced pair distribution function of F1-12 at 20 and 300 K, weighted for X-rays and for neutrons. The peaks' widths come from harmonic vibration alone, with no instrument's blur.

#### Kinetic energies and isotopes

An atom's kinetic energy K is half of its share of every mode's energy, and its mean force constant is its mass times its mean square angular frequency. K exceeds the classical 3kT/2 by an amount that, when hot, goes as the force constant over the mass, so among one element's sites the stiffest draws the heavy isotopes most. Modes too soft to count elsewhere are given their classical energy here. For a nominal isotope one unit heavier than the element's mean mass m, whether or not it has one, ln β = (K/kT − 3/2)/(m + 1), to first order in the mass. For the first site below at 300 K that is (48.809/25.852 − 1.5)/(16.00 + 1) = 22.83×10⁻³. Between two phases at equilibrium the difference of their 1000 ln β is the vibrational part of the fractionation, per thousand. In the heaviest elements the nucleus's size matters more.

| Element | Atoms | Nearest neighbour (Å) | K at 20 K (meV) | K at 300 K | K at 600 K | Force constant (N/m) | 1000 ln β at 300 K | At 600 K |
| --- | --- | --- | --- | --- | --- | --- | --- | --- |
| O | 1 | 1.992 | 31.450 | 48.809 | 82.925 | 140 | 22.83 | 6.11 |
| O | 1 | 2.050 | 31.731 | 47.956 | 82.376 | 124 | 20.89 | 5.48 |
| O | 1 | 2.147 | 30.514 | 46.954 | 81.801 | 109 | 18.61 | 4.83 |
| O | 1 | 2.231 | 27.913 | 45.658 | 81.106 | 91 | 15.66 | 4.04 |
| O | 1 | 2.175 | 31.533 | 47.758 | 82.252 | 121 | 20.43 | 5.34 |
| O | 1 | 2.230 | 25.883 | 45.127 | 80.849 | 85 | 14.45 | 3.75 |
| O | 1 | 2.054 | 31.631 | 48.303 | 82.575 | 130 | 21.67 | 5.71 |
| O | 1 | 2.009 | 32.348 | 49.154 | 83.119 | 145 | 23.61 | 6.33 |
| O | 1 | 2.219 | 28.976 | 46.608 | 81.649 | 105 | 17.82 | 4.66 |
| O | 1 | 2.142 | 27.216 | 45.696 | 81.146 | 92 | 15.74 | 4.08 |
| O | 1 | 2.152 | 27.991 | 45.900 | 81.247 | 95 | 16.21 | 4.20 |
| O | 1 | 1.990 | 31.969 | 48.883 | 82.962 | 141 | 22.99 | 6.15 |
| O | 1 | 2.249 | 26.947 | 45.505 | 81.042 | 90 | 15.31 | 3.97 |
| O | 1 | 2.098 | 30.464 | 47.129 | 81.900 | 112 | 19.00 | 4.94 |
| O | 1 | 2.163 | 33.204 | 48.532 | 82.660 | 132 | 22.20 | 5.81 |
| O | 1 | 2.123 | 28.517 | 46.532 | 81.608 | 104 | 17.65 | 4.61 |
| O | 1 | 1.964 | 35.454 | 50.714 | 83.989 | 168 | 27.16 | 7.32 |
| O | 1 | 2.165 | 31.672 | 47.832 | 82.293 | 122 | 20.60 | 5.39 |
| Na | 1 | 2.249 | 19.924 | 42.517 | 79.465 | 70 | 6.03 | 1.54 |
| Na | 1 | 2.245 | 19.978 | 42.505 | 79.458 | 70 | 6.01 | 1.53 |
| Na | 1 | 2.206 | 20.776 | 42.853 | 79.641 | 77 | 6.57 | 1.68 |
| Na | 1 | 2.313 | 19.998 | 42.371 | 79.384 | 67 | 5.79 | 1.47 |
| Na | 1 | 2.316 | 18.677 | 41.982 | 79.185 | 60 | 5.17 | 1.31 |
| Na | 1 | 2.239 | 19.507 | 42.385 | 79.398 | 68 | 5.82 | 1.49 |
| Na | 1 | 2.300 | 18.710 | 42.014 | 79.202 | 60 | 5.22 | 1.33 |
| K | 1 | 2.481 | 12.851 | 40.547 | 78.454 | 56 | 1.71 | 0.43 |
| K | 1 | 2.589 | 12.397 | 40.270 | 78.309 | 47 | 1.44 | 0.36 |
| K | 1 | 2.721 | 11.456 | 40.000 | 78.172 | 38 | 1.18 | 0.30 |
| K | 1 | 2.681 | 11.839 | 40.096 | 78.220 | 41 | 1.27 | 0.32 |
| K | 1 | 2.813 | 11.886 | 40.094 | 78.219 | 41 | 1.27 | 0.32 |
| K | 1 | 2.592 | 12.147 | 40.274 | 78.312 | 47 | 1.44 | 0.36 |
| K | 1 | 2.694 | 10.363 | 39.802 | 78.072 | 32 | 0.99 | 0.25 |
| Ag | 1 | 2.147 | 9.121 | 39.826 | 78.091 | 92 | 0.37 | 0.09 |
| Ag | 1 | 2.186 | 8.301 | 39.613 | 77.979 | 73 | 0.30 | 0.08 |
| Ag | 1 | 2.098 | 9.108 | 39.921 | 78.142 | 101 | 0.41 | 0.10 |
| Ag | 1 | 2.641 | 10.205 | 39.859 | 78.100 | 93 | 0.38 | 0.10 |
| Ag | 1 | 2.213 | 8.820 | 39.690 | 78.018 | 79 | 0.32 | 0.08 |
| Ag | 1 | 2.265 | 8.873 | 39.607 | 77.975 | 72 | 0.29 | 0.07 |
| Ag | 1 | 2.231 | 9.751 | 39.864 | 78.106 | 94 | 0.39 | 0.10 |
| Hg | 1 | 1.964 | 8.809 | 40.264 | 78.352 | 260 | 0.29 | 0.08 |
| Hg | 1 | 2.142 | 7.253 | 39.466 | 77.907 | 112 | 0.13 | 0.03 |
| Hg | 1 | 1.990 | 8.919 | 40.169 | 78.294 | 240 | 0.27 | 0.07 |
| Hg | 1 | 2.256 | 7.831 | 39.514 | 77.928 | 119 | 0.14 | 0.04 |
| Hg | 1 | 2.854 | 5.146 | 39.026 | 77.680 | 40 | 0.05 | 0.01 |
| Hg | 1 | 2.152 | 6.919 | 39.407 | 77.877 | 103 | 0.12 | 0.03 |
| Hg | 1 | 2.524 | 5.452 | 39.073 | 77.704 | 47 | 0.06 | 0.01 |
| Hg | 1 | 2.050 | 8.353 | 39.959 | 78.174 | 200 | 0.23 | 0.06 |
| Tl | 1 | 2.163 | 8.980 | 39.800 | 78.077 | 170 | 0.19 | 0.05 |
| Tl | 1 | 2.165 | 8.871 | 39.755 | 78.054 | 162 | 0.18 | 0.05 |
| Tl | 1 | 2.123 | 9.577 | 39.927 | 78.144 | 192 | 0.22 | 0.06 |
| Tl | 1 | 2.175 | 8.781 | 39.738 | 78.046 | 160 | 0.18 | 0.05 |
| Tl | 1 | 2.268 | 6.940 | 39.321 | 77.830 | 89 | 0.10 | 0.03 |
| Tl | 1 | 2.184 | 8.919 | 39.786 | 78.070 | 168 | 0.19 | 0.05 |
| Tl | 1 | 2.230 | 8.501 | 39.595 | 77.970 | 135 | 0.15 | 0.04 |

### Limits

As a test, six supercells were drawn from the harmonic phonons' own distribution of displacements, with zero-point motion. This is the rms force that the harmonic constants miss in them, as a share of the whole, at the first of 100, 300 and 600 K where it passes 40%. The test's supercell is smaller than the phonons', and has harmonic constants of its own. A large share need not shift an element's mean frequency much.

| T (K) | All atoms of F1-12 | O | Na | K | Ag | Hg | Tl |
| --- | --- | --- | --- | --- | --- | --- | --- |
| 600 | 48% | 45% | 44% | 53% | 63% | 46% | 39% |

The motion is harmonic, so the peaks are symmetric. These values have no error bar of their own. In F1-12 48% of the rms force at 600 K isn't harmonic, so its values at that temperature and above are rough. No separate long-range electric term is added to the phonons, so the splitting of longitudinal from transverse optical modes is missing at Γ and rough near it. Neutrons are strongly absorbed by natural Hg, and that absorption is left out.

## Optical properties of K7Na7Tl7Ag7Hg8O18 in polymorph F1-12

It is one ordered structure, in space group P1.

#### Set-up

The cell has 54 atoms, and these vectors in Å, which fix the axes x, y and z and all fractional coordinates: a₁ = (8.7604, -0.0063, -0.0066); a₂ = (1.2713, 10.6848, 0.0393); a₃ = (1.7286, 3.8878, 10.9698). The ground state is that of r²SCAN+rVV10 in VASP, at 600 eV on a 2×2×2 mesh, with 618 valence electrons.

```
       N       E                     dE             d eps       ncg     rms          rms(c)
DAV:   1    -0.111743793012E+04   -0.11174E+04   -0.11537E+01  7640   0.171E+01    0.470E+00
DAV:   2    -0.111725062588E+04    0.18730E+00   -0.12534E+00  9552   0.710E+00    0.232E+00
DAV:   3    -0.111724454432E+04    0.60816E-02   -0.19869E-01  9832   0.235E+00    0.138E+00
DAV:   4    -0.111724044568E+04    0.40986E-02   -0.33417E-02  9304   0.868E-01    0.514E-01
DAV:   5    -0.111723957345E+04    0.87223E-03   -0.66499E-03  9944   0.402E-01    0.233E-01
DAV:   6    -0.111723954142E+04    0.32031E-04   -0.10585E-03  9064   0.180E-01    0.165E-01
DAV:   7    -0.111723936042E+04    0.18100E-03   -0.33937E-04  8392   0.732E-02    0.498E-02
DAV:   8    -0.111723934877E+04    0.11653E-04   -0.58148E-05  5296   0.505E-02
   1 F= -.11172393E+04 E0= -.11172393E+04  d E =-.118948E-63
```

Its density was then held while many empty bands were found on other meshes. ε₂ is the sum of the squared dipoles of all the vertical transitions at each energy, broadened by Gaussians of 0.1 eV, since tetrahedra need too much memory in so large a cell. This treats electrons and holes as independent, so it has no excitons, no local fields and no transitions that need a phonon. These are the optical run's main settings.

```
ENCUT = 600
NBANDS = 596
ISMEAR = 0
SIGMA = 0.1
METAGGA = R2SCAN
LUSE_VDW = True
BPARAM = 11.95
CPARAM = 0.0093
ICHARG = 11
LOPTICS = True
OMEGAMAX = 120
NEDOS = 12001
CSHIFT = 1e-06
```

#### Convergence

On the 2×1×1 mesh VASP's real part begins with the static tensor:

```
  frequency dependent      REAL DIELECTRIC FUNCTION (independent particle, no local field effects) density-density
     E(ev)        X           Y           Z
    0.000000    8.716189    8.931226    7.986501
```

On the 3×2×2 mesh VASP's real part begins with the static tensor:

```
  frequency dependent      REAL DIELECTRIC FUNCTION (independent particle, no local field effects) density-density
     E(ev)        X           Y           Z
    0.000000    8.783768    8.527206    7.757272
```

| Mesh | Distinct points | Bands | Complete to (eV) | Least direct gap (eV) | ε₁(0) along x | Along y | Along z | Mean |
| --- | --- | --- | --- | --- | --- | --- | --- | --- |
| 2×1×1 | 2 | 608 | 23.46 | 1.044 | 8.712 | 8.929 | 7.982 | 8.541 |
| 3×2×2 | 8 | 608 | 23.4 | 1.084 | 8.778 | 8.521 | 7.752 | 8.350 |

A run is complete up to its top band's lowest level, measured from the valence top. VASP rounds the number of bands up to suit its processors, so two meshes can have unlike numbers. The finer mesh is the one used from here on. As a check, the static limit was also summed directly from the dipoles at the mesh's points, as ε = 1 + (8π e²/V) Σ w r²/ΔE, where r² is the squared dipole as a mean over x, y and z, with e² = 14.400 eV Å, V = 1025.64 Å³ and w each point's weight with its spins. That gives 8.350, against 8.356 from VASP. Up to 21 eV, where both runs are complete, this sum is 8.337 on the coarser mesh and 8.150 on the finer. The table shows how this sum and the oscillator strengths build up with the transitions' energy.

| Up to (eV) | ε₁(0) so far | Electrons' worth of strength |
| --- | --- | --- |
| 2 | 2.871 | 3.59 |
| 3 | 4.682 | 11.80 |
| 4 | 5.796 | 21.78 |
| 5 | 6.446 | 31.47 |
| 6 | 6.873 | 41.02 |
| 7 | 7.157 | 49.90 |
| 8 | 7.356 | 58.15 |
| 9 | 7.505 | 66.16 |
| 10 | 7.624 | 74.13 |
| 12 | 7.792 | 89.06 |
| 14 | 7.904 | 103.06 |
| 16 | 7.988 | 117.03 |
| 18 | 8.055 | 131.40 |
| 20 | 8.116 | 147.87 |
| 22 | 8.184 | 170.35 |
| 24 | 8.250 | 195.97 |
| 26 | 8.290 | 214.37 |
| 28 | 8.313 | 226.86 |
| 30 | 8.327 | 235.94 |
| all | 8.350 | 262.93 |

A complete set of bands would give about the cell's 618 electrons, so 355 are missing, all in transitions above 23.4 eV. One electron's strength at the energy ΔE adds (4π e² ħ²/mV)/ΔE² = 1.34 eV²/ΔE² to the static permittivity. So the permittivity here is too low, by at most 355 × 1.34/23.4² = 0.87, and by less as far as those transitions lie higher.

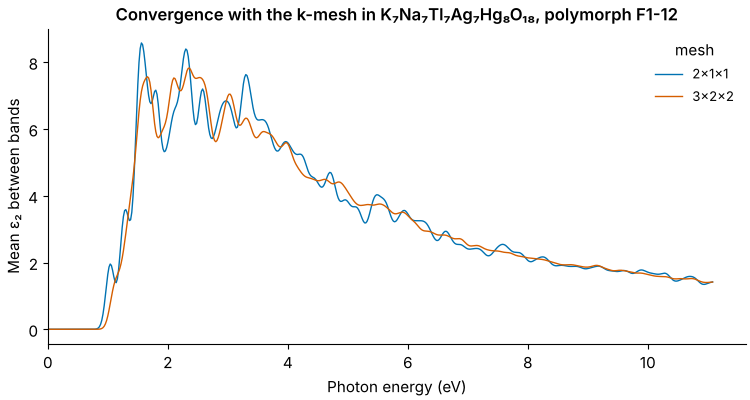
The mean ε₂ of transitions between bands on each k-mesh, as calculated, with no shift and no further smoothing.

#### The gap

The band edges were sought on the finer mesh and in a further run at the held density, at Γ and at the band edges' own points. These are VASP's levels in eV round the gap, where the edges and the least direct gap lie.

```
 k-point     4 :       0.3333    0.5000    0.0000
  band No.  band energies     occupation
    308       2.8089      2.00000
    309       3.1952      2.00000
    310       4.3195      0.00000
    311       4.5355      0.00000
 k-point     3 :       0.3333    0.0000    0.5000
  band No.  band energies     occupation
    308       2.8599      2.00000
    309       3.0383      2.00000
    310       4.1880      0.00000
    311       4.4148      0.00000
 k-point     1 :       0.3333    0.0000    0.0000
  band No.  band energies     occupation
    308       2.9084      2.00000
    309       3.1150      2.00000
    310       4.1992      0.00000
    311       4.4276      0.00000
```

So r²SCAN+rVV10 has the valence top at (0.333, 0.5, 0) and the conduction bottom at (0.333, 0, 0.5), and its gap is 4.1880 − 3.1952 = 0.993 eV. The least direct gap is 1.084 eV, at (0.333, 0, 0).

A semilocal functional tends to make gaps too narrow, so the levels were calculated again in the hybrid HSE06. A gap needs fewer k-points than a spectrum does. It was run at 500 eV on a 2×2×1 mesh, with the band edges' own points added at no weight where the mesh lacks them. r²SCAN was run first with the same settings and no rVV10, to give the starting orbitals and a gap to compare with.

```
 k-point     4 :       0.5000    0.5000    0.0000
  band No.  band energies     occupation
    308       2.8635      2.00000
    309       3.2448      2.00000
    310       4.3916      0.00000
    311       4.5289      0.00000
 k-point     2 :       0.5000    0.0000    0.0000
  band No.  band energies     occupation
    308       2.9593      2.00000
    309       3.1554      2.00000
    310       4.2173      0.00000
    311       4.4954      0.00000
```

Its gap is 4.2173 − 3.2448 = 0.972 eV, and its least direct gap among these few points 1.062 eV. The hybrid then took these settings and cycles.

```
ENCUT = 500
NBANDS = 336
GGA = PE
LHFCALC = True
HFSCREEN = 0.20787
PRECFOCK = Fast
```

```
       N       E                     dE             d eps       ncg     rms          rms(c)
DAV:   1    -0.209910267144E+03   -0.20991E+03   -0.70066E+00  5600   0.949E+00    0.378E+00
DAV:   2    -0.210039494142E+03   -0.12923E+00   -0.97058E-01  7080   0.438E+00    0.383E+00
DAV:   3    -0.210031248287E+03    0.82459E-02   -0.97921E-02  6608   0.129E+00    0.287E+00
DAV:   4    -0.210024423035E+03    0.68253E-02   -0.14173E-02  4824   0.551E-01    0.208E+00
DAV:   5    -0.210020788099E+03    0.36349E-02   -0.37813E-03  2992   0.304E-01    0.151E+00
DAV:   6    -0.210018961152E+03    0.18269E-02   -0.28711E-03  2728   0.230E-01    0.111E+00
DAV:   7    -0.210018047773E+03    0.91338E-03   -0.15749E-03  2464   0.227E-01    0.811E-01
DAV:   8    -0.210017595673E+03    0.45210E-03   -0.14441E-03  2344   0.195E-01
   1 F= -.21001760E+03 E0= -.21001760E+03  d E =-.196321E-99
```

These are its levels at every point that was run.

```
 k-point     1 :       0.0000    0.0000    0.0000
  band No.  band energies     occupation
    308       2.6183      2.00000
    309       2.7616      2.00000
    310       4.3960      0.00000
    311       4.7549      0.00000
 k-point     2 :       0.5000    0.0000    0.0000
  band No.  band energies     occupation
    308       2.6843      2.00000
    309       2.9022      2.00000
    310       4.2949      0.00000
    311       4.6221      0.00000
 k-point     3 :       0.0000    0.5000    0.0000
  band No.  band energies     occupation
    308       2.5469      2.00000
    309       2.8884      2.00000
    310       4.4790      0.00000
    311       4.8592      0.00000
 k-point     4 :       0.5000    0.5000    0.0000
  band No.  band energies     occupation
    308       2.5916      2.00000
    309       2.9987      2.00000
    310       4.5267      0.00000
    311       4.6151      0.00000
 k-point     5 :      -0.3333    0.3333    0.0000
  band No.  band energies     occupation
    308       2.5672      2.00000
    309       2.9604      2.00000
    310       4.4917      0.00000
    311       4.5928      0.00000
 k-point     6 :       0.3333    0.0000    0.5000
  band No.  band energies     occupation
    308       2.6142      2.00000
    309       2.7986      2.00000
    310       4.3387      0.00000
    311       4.5514      0.00000
```

The valence top lies at (0.5, 0.5, 0) and the conduction bottom at (0.5, 0, 0), so the gap is 4.2949 − 2.9987 = 1.296 eV. Among these points the least direct gap is 1.393 eV, at (0.5, 0, 0). At the same settings the hybrid thus changes the gap by +0.324 eV. Those settings, with no rVV10, a lower cutoff and fewer points, take the gap from r²SCAN+rVV10's 0.993 to 0.973 eV, which no error bar here covers. Against the gap of the spectrum's own bands, HSE06's lies 1.2962 − 0.9928 = 0.3034 eV higher. Moving all their empty levels up by that puts their least direct gap at 1.084 + 0.303 = 1.39 eV.

For an error bar both were run again on a 1×1×1 mesh. First r²SCAN, then HSE06:

```
 k-point     2 :      -0.3333    0.3333    0.0000
  band No.  band energies     occupation
    308       2.8321      2.00000
    309       3.2119      0.02423
    310       4.3611      0.00000
    311       4.4959      0.00000
 k-point     3 :       0.3333    0.0000    0.5000
  band No.  band energies     occupation
    308       2.8903      2.00000
    309       3.0708      1.99999
    310       4.2400      0.00000
    311       4.4594      0.00000
```

```
 k-point     2 :      -0.3333    0.3333    0.0000
  band No.  band energies     occupation
    308       2.5671      2.00000
    309       2.9746      0.19591
    310       4.4747      0.00000
    311       4.5803      0.00000
 k-point     3 :       0.3333    0.0000    0.5000
  band No.  band energies     occupation
    308       2.6079      2.00000
    309       2.7993      2.00000
    310       4.3405      0.00000
    311       4.5472      0.00000
```

Filled bands are counted from the number of electrons, so the lower half of each point's levels is filled. VASP prints other occupations for some, since it smears them, and points of no weight don't set its Fermi level.

Here the gaps are 4.2400 − 3.2119 = 1.028 eV and 4.3405 − 2.9746 = 1.366 eV, so the hybrid's change is +0.338 eV. HSE06's gaps on the two meshes differ by |1.2962 − 1.3659| = 0.0697 eV.

Heavy atoms' orbitals make up part of the band edges, so r²SCAN was also run with spinors and spin–orbit coupling, self-consistently on a 2×1×1 mesh with the band edges' own points added. These are the edges without the coupling, and then with it, where each level holds one electron.

```
 k-point     3 :      -0.3333    0.3333    0.0000
  band No.  band energies     occupation
    308       2.8438      2.00000
    309       3.2091      2.00000
    310       4.3598      0.00000
    311       4.4905      0.00000
 k-point     2 :       0.5000    0.0000    0.0000
  band No.  band energies     occupation
    308       2.9647      2.00000
    309       3.1534      2.00000
    310       4.2130      0.00000
    311       4.4952      0.00000
```

```
 k-point     3 :      -0.3333    0.3333    0.0000
  band No.  band energies     occupation
    615       2.8189      1.00000
    616       2.8322      1.00000
    617       3.1916      1.00000
    618       3.1990      1.00000
    619       4.3354      0.00000
    620       4.3461      0.00000
    621       4.4494      0.00000
    622       4.4824      0.00000
 k-point     2 :       0.5000    0.0000    0.0000
  band No.  band energies     occupation
    615       2.9467      1.00000
    616       2.9467      1.00000
    617       3.1396      1.00000
    618       3.1396      1.00000
    619       4.1922      0.00000
    620       4.1922      0.00000
    621       4.4735      0.00000
    622       4.4735      0.00000
```

The gap goes from 4.2130 − 3.2091 = 1.004 eV to 4.1922 − 3.1990 = 0.993 eV, a change of -0.011 eV. Added to HSE06's gap, that gives 1.29 eV. The spectrum below leaves the coupling out.

#### Which transitions are allowed

A transition's oscillator strength along an axis is f = ΔE |r|² / (ħ²/2m), with r the dipole between its two states, read from VASP's file WAVEDER. It is added up over degenerate levels, for one spin. ħ²/2m is 3.810 eV Å². Here and below, physical constants are CODATA's. V1 is the highest filled band and C1 the lowest empty one. Here a transition counts as allowed if f reaches 0.05 along some axis, as forbidden if it stays under 0.001, and as weak in between. These are the lowest at the points of the further run, among those from at most the 11 highest filled bands to at most the 7 lowest empty ones, with r²SCAN+rVV10's own energies.

At (0.333, 0, 0):

| ΔE (eV) | From | To | r² along x, y, z (Å²) | f along x | f along y | f along z | Kind |
| --- | --- | --- | --- | --- | --- | --- | --- |
| 1.084 | V1 (O p 45%, Ag d 18% and Tl s 10%) | C1 (O p 28% and Hg p 16%) | 0.6297, 0.1864, 0.7040 | 0.1792 | 0.0530 | 0.2003 | allowed |
| 1.291 | V2 (O p 50%, Ag d 13% and Tl s 10%) | C1 (O p 28% and Hg p 16%) | 0.3518, 0.5812, 0.0004 | 0.1192 | 0.1969 | 0.0001 | allowed |
| 1.313 | V1 (O p 45%, Ag d 18% and Tl s 10%) | C2 (O p 30% and Tl s 12%) | 0.0477, 0.1682, 0.2764 | 0.0164 | 0.0579 | 0.0952 | allowed |
| 1.429 | V1 (O p 45%, Ag d 18% and Tl s 10%) | C3 (O p 30%, Tl s 15% and Hg p 11%) | 1.9453, 0.1660, 0.0178 | 0.7297 | 0.0623 | 0.0067 | allowed |
| 1.510 | V3 (O p 58% and Ag d 11%) | C1 (O p 28% and Hg p 16%) | 0.5134, 0.3045, 0.0315 | 0.2035 | 0.1207 | 0.0125 | allowed |
| 1.519 | V2 (O p 50%, Ag d 13% and Tl s 10%) | C2 (O p 30% and Tl s 12%) | 0.5577, 1.0345, 0.2161 | 0.2224 | 0.4125 | 0.0862 | allowed |
| 1.636 | V2 (O p 50%, Ag d 13% and Tl s 10%) | C3 (O p 30%, Tl s 15% and Hg p 11%) | 0.3021, 1.5729, 0.1700 | 0.1297 | 0.6753 | 0.0730 | allowed |
| 1.690 | V4 (O p 53% and Tl s 10%) | C1 (O p 28% and Hg p 16%) | 0.5388, 0.4247, 0.2859 | 0.2389 | 0.1883 | 0.1268 | allowed |
| 1.739 | V3 (O p 58% and Ag d 11%) | C2 (O p 30% and Tl s 12%) | 0.1609, 0.6532, 0.2137 | 0.0734 | 0.2981 | 0.0975 | allowed |
| 1.779 | V1 (O p 45%, Ag d 18% and Tl s 10%) | C4 (O p 32% and Hg p 20%) | 0.0412, 0.0044, 0.8449 | 0.0193 | 0.0021 | 0.3946 | allowed |
| 1.855 | V3 (O p 58% and Ag d 11%) | C3 (O p 30%, Tl s 15% and Hg p 11%) | 0.3339, 0.2425, 0.1044 | 0.1626 | 0.1181 | 0.0509 | allowed |
| 1.866 | V5 (O p 61% and Ag d 13%) | C1 (O p 28% and Hg p 16%) | 0.4155, 0.1656, 0.2016 | 0.2034 | 0.0811 | 0.0987 | allowed |

At (-0.333, 0.333, 0):

| ΔE (eV) | From | To | r² along x, y, z (Å²) | f along x | f along y | f along z | Kind |
| --- | --- | --- | --- | --- | --- | --- | --- |
| 1.139 | V1 (O p 45%, Ag d 17% and Tl s 11%) | C1 (O p 31%, Tl s 13% and Ag d 10%) | 1.2058, 0.0364, 0.6067 | 0.3604 | 0.0109 | 0.1814 | allowed |
| 1.268 | V1 (O p 45%, Ag d 17% and Tl s 11%) | C2 (O p 31%, Hg p 17% and Tl s 11%) | 0.2803, 0.0616, 0.2269 | 0.0933 | 0.0205 | 0.0755 | allowed |
| 1.512 | V2 (O p 49% and Ag d 14%) | C1 (O p 31%, Tl s 13% and Ag d 10%) | 0.2330, 0.0197, 0.0208 | 0.0925 | 0.0078 | 0.0082 | allowed |
| 1.558 | V1 (O p 45%, Ag d 17% and Tl s 11%) | C3 (O p 29% and Hg p 17%) | 0.4347, 0.0766, 0.4786 | 0.1778 | 0.0313 | 0.1957 | allowed |
| 1.641 | V2 (O p 49% and Ag d 14%) | C2 (O p 31%, Hg p 17% and Tl s 11%) | 0.7014, 0.0206, 0.0690 | 0.3021 | 0.0089 | 0.0297 | allowed |
| 1.649 | V3 (O p 58% and Ag d 11%) | C1 (O p 31%, Tl s 13% and Ag d 10%) | 0.7077, 1.0405, 0.3548 | 0.3062 | 0.4502 | 0.1535 | allowed |
| 1.689 | V1 (O p 45%, Ag d 17% and Tl s 11%) | C4 (O p 30% and Hg p 17%) | 0.2130, 0.0280, 0.5165 | 0.0944 | 0.0124 | 0.2289 | allowed |
| 1.777 | V3 (O p 58% and Ag d 11%) | C2 (O p 31%, Hg p 17% and Tl s 11%) | 0.4531, 0.1586, 0.0045 | 0.2114 | 0.0740 | 0.0021 | allowed |
| 1.833 | V4 (O p 54%) | C1 (O p 31%, Tl s 13% and Ag d 10%) | 0.0498, 0.0023, 0.3896 | 0.0239 | 0.0011 | 0.1875 | allowed |
| 1.915 | V1 (O p 45%, Ag d 17% and Tl s 11%) | C5 (O p 30% and Hg p 18%) | 0.2176, 0.3692, 1.0599 | 0.1094 | 0.1856 | 0.5328 | allowed |
| 1.931 | V2 (O p 49% and Ag d 14%) | C3 (O p 29% and Hg p 17%) | 0.2455, 0.4896, 0.2151 | 0.1244 | 0.2482 | 0.1090 | allowed |
| 1.949 | V5 (O p 56% and Ag d 13%) | C1 (O p 31%, Tl s 13% and Ag d 10%) | 0.0327, 0.1209, 0.2430 | 0.0167 | 0.0618 | 0.1243 | allowed |

At (0.333, 0, 0.5):

| ΔE (eV) | From | To | r² along x, y, z (Å²) | f along x | f along y | f along z | Kind |
| --- | --- | --- | --- | --- | --- | --- | --- |
| 1.150 | V1 (O p 49%, Ag d 15% and Tl s 11%) | C1 (O p 29%, Hg p 13% and Tl s 12%) | 0.1461, 0.0185, 0.4910 | 0.0441 | 0.0056 | 0.1482 | allowed |
| 1.328 | V2 (O p 49% and Ag d 15%) | C1 (O p 29%, Hg p 13% and Tl s 12%) | 0.0027, 0.7102, 0.0687 | 0.0009 | 0.2476 | 0.0239 | allowed |
| 1.376 | V1 (O p 49%, Ag d 15% and Tl s 11%) | C2 (O p 24%, Hg p 20% and Tl s 14%) | 0.0814, 1.1255, 0.4626 | 0.0294 | 0.4066 | 0.1671 | allowed |
| 1.470 | V3 (O p 55% and Ag d 11%) | C1 (O p 29%, Hg p 13% and Tl s 12%) | 0.5760, 0.6961, 0.1079 | 0.2223 | 0.2686 | 0.0417 | allowed |
| 1.555 | V2 (O p 49% and Ag d 15%) | C2 (O p 24%, Hg p 20% and Tl s 14%) | 1.6325, 1.9959, 0.0185 | 0.6662 | 0.8145 | 0.0075 | allowed |
| 1.592 | V1 (O p 49%, Ag d 15% and Tl s 11%) | C3 (O p 32% and Tl s 22%) | 1.5649, 0.1269, 0.2676 | 0.6537 | 0.0530 | 0.1118 | allowed |
| 1.697 | V3 (O p 55% and Ag d 11%) | C2 (O p 24%, Hg p 20% and Tl s 14%) | 0.4861, 0.0488, 0.2012 | 0.2165 | 0.0217 | 0.0896 | allowed |
| 1.706 | V4 (O p 55% and Hg s 11%) | C1 (O p 29%, Hg p 13% and Tl s 12%) | 0.8095, 0.6191, 0.0431 | 0.3624 | 0.2772 | 0.0193 | allowed |
| 1.770 | V2 (O p 49% and Ag d 15%) | C3 (O p 32% and Tl s 22%) | 0.6424, 0.2747, 0.0376 | 0.2985 | 0.1276 | 0.0175 | allowed |
| 1.807 | V1 (O p 49%, Ag d 15% and Tl s 11%) | C4 (O p 33%, Ag d 12%, Tl s 12% and Hg p 11%) | 0.0404, 0.0210, 0.0208 | 0.0192 | 0.0099 | 0.0099 | weak |
| 1.841 | V5 (O p 61%) | C1 (O p 29%, Hg p 13% and Tl s 12%) | 0.0752, 0.0298, 0.0075 | 0.0363 | 0.0144 | 0.0037 | weak |
| 1.912 | V3 (O p 55% and Ag d 11%) | C3 (O p 32% and Tl s 22%) | 0.1586, 0.1707, 0.2125 | 0.0796 | 0.0857 | 0.1066 | allowed |

At Γ:

| ΔE (eV) | From | To | r² along x, y, z (Å²) | f along x | f along y | f along z | Kind |
| --- | --- | --- | --- | --- | --- | --- | --- |
| 1.255 | V1 (O p 44%, Ag d 19% and Tl s 10%) | C1 (O p 30%, Tl s 16%, Hg p 14% and Ag d 10%) | 0.2772, 0.3580, 0.9053 | 0.0913 | 0.1179 | 0.2982 | allowed |
| 1.353 | V2 (O p 57% and Tl s 14%) | C1 (O p 30%, Tl s 16%, Hg p 14% and Ag d 10%) | 0.2308, 0.2507, 0.0000 | 0.0820 | 0.0890 | 0.0000 | allowed |
| 1.536 | V3 (O p 50% and Ag d 15%) | C1 (O p 30%, Tl s 16%, Hg p 14% and Ag d 10%) | 0.0000, 0.3752, 0.0955 | 0.0000 | 0.1513 | 0.0385 | allowed |
| 1.547 | V1 (O p 44%, Ag d 19% and Tl s 10%) | C2 (O p 27%, Hg s 12% and Hg p 11%) | 0.0418, 0.1143, 0.0093 | 0.0170 | 0.0464 | 0.0038 | weak |
| 1.645 | V2 (O p 57% and Tl s 14%) | C2 (O p 27%, Hg s 12% and Hg p 11%) | 0.3854, 0.2372, 0.1250 | 0.1664 | 0.1024 | 0.0540 | allowed |
| 1.676 | V1 (O p 44%, Ag d 19% and Tl s 10%) | C3 (O p 34%, Tl s 14%, Ag d 11% and Hg p 10%) | 0.9352, 0.0470, 0.0000 | 0.4115 | 0.0207 | 0.0000 | allowed |
| 1.686 | V4 (O p 52% and Ag d 14%) | C1 (O p 30%, Tl s 16%, Hg p 14% and Ag d 10%) | 0.0032, 0.4648, 1.1339 | 0.0014 | 0.2057 | 0.5019 | allowed |
| 1.774 | V2 (O p 57% and Tl s 14%) | C3 (O p 34%, Tl s 14%, Ag d 11% and Hg p 10%) | 0.5725, 0.3598, 0.2569 | 0.2666 | 0.1675 | 0.1197 | allowed |
| 1.828 | V3 (O p 50% and Ag d 15%) | C2 (O p 27%, Hg s 12% and Hg p 11%) | 0.0673, 1.5534, 0.0359 | 0.0323 | 0.7455 | 0.0172 | allowed |
| 1.842 | V1 (O p 44%, Ag d 19% and Tl s 10%) | C4 (O p 31% and Hg p 16%) | 0.1325, 0.0024, 0.4406 | 0.0640 | 0.0011 | 0.2130 | allowed |
| 1.939 | V2 (O p 57% and Tl s 14%) | C4 (O p 31% and Hg p 16%) | 0.0254, 0.2194, 0.0813 | 0.0129 | 0.1117 | 0.0414 | allowed |
| 1.958 | V3 (O p 50% and Ag d 15%) | C3 (O p 34%, Tl s 14%, Ag d 11% and Hg p 10%) | 0.8885, 0.0533, 0.0604 | 0.4565 | 0.0274 | 0.0310 | allowed |

The lowest transition, at (0.333, 0, 0), goes from O p 45%, Ag d 18% and Tl s 10% to O p 28% and Hg p 16%. It is allowed, with f = 0.200 along z.

#### The spectrum

These are rows of VASP's imaginary part, every 0.1 eV and then every 0.5, on the 3×2×2 mesh, from just under the gap, before any shift.

```
  frequency dependent IMAGINARY DIELECTRIC FUNCTION (independent particle, no local field effects) density-density
     E(ev)      X         Y         Z
    0.800000    0.000224    0.000061    0.000243
    0.900000    0.026761    0.006658    0.028182
    1.000000    0.504068    0.100864    0.507164
    1.100000    1.903635    0.288646    1.756472
    1.200000    2.426611    1.034200    2.182714
    1.300000    2.943808    3.213582    2.304453
    1.400000    5.907490    5.032715    1.914524
    1.500000    8.561576    7.593439    2.465262
    1.600000    9.916224    7.977091    3.790741
    1.700000   10.936949    6.614979    4.386816
    1.800000    7.828748    5.919863    4.316715
    1.900000    6.781502    5.471614    5.510766
    2.000000    6.874984    6.040034    6.393917
    2.100000    6.942758    8.286366    7.384914
    2.200000    6.495766    8.428265    6.796605
    2.300000    7.052895    8.872641    6.960216
    2.400000    7.029919    8.449950    7.478801
    2.500000    7.749931    7.593292    7.366467
    2.600000    7.829610    6.648382    7.749226
    2.700000    6.749180    5.632404    7.005004
    2.800000    5.919909    5.133697    6.003474
    2.900000    6.110419    5.588816    6.831164
    3.000000    6.294104    7.006979    7.623307
    3.100000    6.100037    7.182810    6.727236
    3.200000    5.619693    6.449363    6.152421
    3.300000    5.707768    6.699937    6.557230
    3.400000    5.622840    6.305118    6.049144
    3.500000    5.293703    6.410015    5.524509
    3.600000    5.229497    6.805919    5.777409
    3.700000    5.562772    6.497106    5.535934
    3.800000    5.484909    6.068023    5.320502
    3.900000    5.227254    6.118525    5.098150
    4.000000    5.127358    6.247138    5.280864
    4.100000    4.794409    5.451313    4.966507
    4.200000    4.566945    5.024283    4.648325
    4.300000    4.277058    4.897066    4.494631
    4.400000    4.183233    4.852177    4.508286
    4.500000    3.937148    5.187884    4.213470
    4.600000    4.119372    5.063908    4.300296
    4.700000    4.185355    4.710954    4.341018
    4.800000    4.093033    4.898379    4.165048
    4.900000    4.121389    5.000813    3.977519
    5.000000    3.981865    4.425577    3.913109
    5.100000    3.798382    4.172190    3.625022
    5.200000    3.749742    3.956409    3.422257
    5.300000    3.874166    3.849409    3.436971
    5.400000    3.796857    3.749483    3.599238
    5.500000    3.819086    3.802483    3.650531
    5.600000    3.866145    3.889204    3.458090
    5.700000    3.685519    3.662558    3.322987
    5.800000    3.762184    3.373726    3.196505
    5.900000    4.005588    3.465036    3.041116
    6.000000    3.695682    3.434647    3.078092
    6.100000    3.350756    3.274347    3.076141
    6.200000    3.141973    3.026096    2.947512
    6.300000    2.985106    2.940154    2.892518
    6.400000    2.968393    2.857311    2.908083
    6.500000    2.923762    2.734217    2.834699
    6.600000    2.803101    2.775814    2.882066
    6.700000    2.617963    2.772521    2.921046
    6.800000    2.574627    2.654706    2.888671
    6.900000    2.616269    2.638204    2.819416
    7.000000    2.497626    2.418584    2.682288
    7.100000    2.419256    2.386209    2.693943
    7.200000    2.287357    2.425611    2.731382
    7.300000    2.195702    2.454830    2.516420
    7.400000    2.145974    2.541494    2.400577
    7.500000    2.118845    2.512351    2.402222
    7.600000    2.141688    2.410725    2.389549
    7.700000    2.138466    2.342846    2.380553
    7.800000    2.058238    2.268794    2.300602
    7.900000    2.033372    2.216298    2.270062
    8.000000    2.068212    2.132267    2.216890
    8.100000    2.025598    2.083376    2.269655
    8.200000    1.987096    2.069821    2.240825
    8.300000    1.981816    2.072945    2.139780
    8.400000    1.964889    2.035260    2.069067
    8.500000    1.976885    1.951973    1.967863
    8.600000    1.982050    1.881984    1.928459
    8.700000    1.980525    1.877421    1.941535
    8.800000    1.947892    1.847754    1.933913
    8.900000    1.921306    1.812545    1.898297
    9.000000    1.841742    1.837382    1.904334
    9.100000    1.817618    1.930133    1.957382
    9.200000    1.853197    1.934675    1.905579
    9.300000    1.803031    1.866522    1.788443
    9.400000    1.792259    1.765798    1.736352
    9.500000    1.767073    1.759034    1.753250
    9.600000    1.712698    1.817498    1.730491
    9.700000    1.675254    1.754846    1.718678
    9.800000    1.627409    1.699589    1.730364
    9.900000    1.645996    1.689355    1.711658
   10.000000    1.658900    1.632789    1.630544
   10.100000    1.645523    1.569198    1.584643
   10.200000    1.598214    1.542019    1.605117
   10.300000    1.595313    1.530743    1.601886
   10.400000    1.584001    1.461706    1.528067
   10.500000    1.567207    1.456814    1.518339
   10.600000    1.529737    1.452641    1.545378
   10.700000    1.507628    1.437220    1.602774
   10.800000    1.493971    1.416882    1.561746
   10.900000    1.467733    1.366436    1.426926
   11.000000    1.472356    1.363941    1.373558
   11.500000    1.400638    1.323161    1.320856
   12.000000    1.280776    1.222538    1.295983
   12.500000    1.167493    1.143436    1.246342
   13.000000    1.164373    1.098517    1.168854
   13.500000    1.099672    1.035800    1.067890
   14.000000    1.006291    1.015852    1.029107
   14.500000    0.964502    0.982657    0.981356
   15.000000    0.981041    0.970208    0.955768
   15.500000    0.967147    0.975384    1.027947
   16.000000    0.970333    0.995004    0.984353
   16.500000    0.918485    0.939253    0.926875
   17.000000    0.852335    0.876690    0.875063
   17.500000    0.882923    0.844706    0.900102
   18.000000    0.882275    0.852438    0.856752
   18.500000    0.931621    0.906679    0.862753
   19.000000    0.926469    0.875889    0.910986
   19.500000    0.976725    0.928756    0.958938
   20.000000    1.003157    0.901546    0.960553
   20.500000    1.108659    1.016750    1.133828
   21.000000    1.224873    1.139707    1.213831
   21.500000    1.150494    1.163808    1.194488
   22.000000    1.183426    1.191023    1.207486
   22.500000    1.179866    1.272519    1.280487
   23.000000    1.217010    1.222774    1.266377
```

Every transition under 30 eV was moved up by the 0.303 eV that brings the gap to HSE06's, with its dipole kept, and ε₁ was found again. That takes the mean static permittivity from 8.35 to 7.65, with principal values from 6.98 to 8.16.

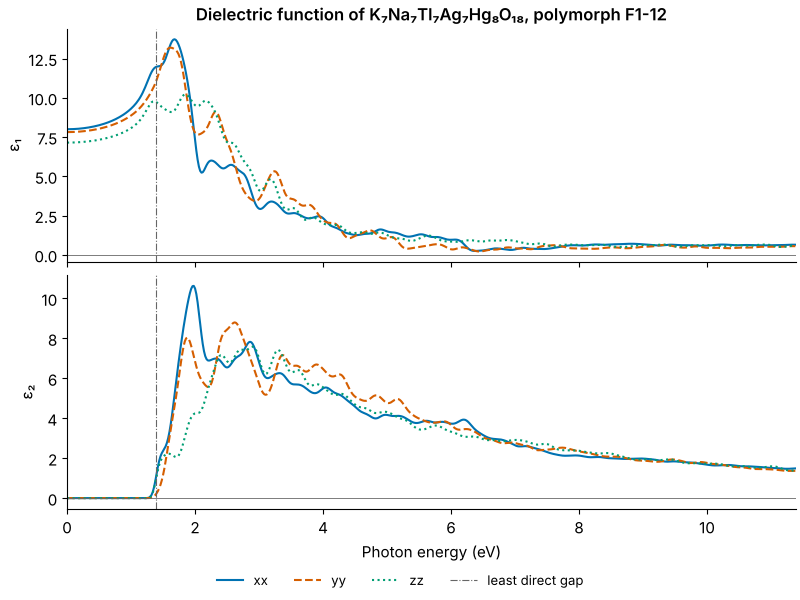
The real (top) and imaginary (bottom) diagonal parts of the dielectric tensor from independent transitions in r²SCAN+rVV10, moved up by 0.30 eV to HSE06's gap, smoothed by 0.05 eV.

The table gives the tensor that results, in the axes above, each value as a mean over 0.02 eV. The complex index is n + ik = √ε, the absorption coefficient is α = 4πk/λ, and the reflectance face on is |(√ε − 1)/(√ε + 1)|². In the table n, k and α are those of the mean of the tensor's diagonal, and R is the mean over its three principal polarisations.

| Energy (eV) | ε₁ xx | ε₁ yy | ε₁ zz | ε₁ xy | ε₁ xz | ε₁ yz | ε₂ xx | ε₂ yy | ε₂ zz | ε₂ xy | ε₂ xz | ε₂ yz | n | k | α (1/µm) | R (%) |
| --- | --- | --- | --- | --- | --- | --- | --- | --- | --- | --- | --- | --- | --- | --- | --- | --- |
| 0.0 | 8.00 | 7.81 | 7.14 | 0.19 | -0.32 | 0.15 | 0.00 | 0.00 | 0.00 | 0.00 | 0.00 | 0.00 | 2.766 | 0.000 | 0.00 | 22.0 |
| 0.4 | 8.15 | 7.95 | 7.26 | 0.19 | -0.33 | 0.17 | 0.00 | 0.00 | 0.00 | 0.00 | 0.00 | 0.00 | 2.790 | 0.000 | 0.00 | 22.3 |
| 0.5 | 8.25 | 8.03 | 7.32 | 0.20 | -0.34 | 0.18 | 0.00 | 0.00 | 0.00 | 0.00 | 0.00 | 0.00 | 2.805 | 0.000 | 0.00 | 22.5 |
| 0.6 | 8.37 | 8.13 | 7.41 | 0.20 | -0.35 | 0.19 | 0.00 | 0.00 | 0.00 | 0.00 | 0.00 | 0.00 | 2.823 | 0.000 | 0.00 | 22.7 |
| 0.7 | 8.52 | 8.26 | 7.52 | 0.20 | -0.35 | 0.20 | 0.00 | 0.00 | 0.00 | 0.00 | 0.00 | 0.00 | 2.846 | 0.000 | 0.00 | 23.0 |
| 0.8 | 8.72 | 8.41 | 7.66 | 0.20 | -0.37 | 0.23 | 0.00 | 0.00 | 0.00 | 0.00 | 0.00 | 0.00 | 2.875 | 0.000 | 0.00 | 23.4 |
| 0.9 | 8.97 | 8.61 | 7.83 | 0.19 | -0.38 | 0.25 | 0.00 | 0.00 | 0.00 | 0.00 | 0.00 | 0.00 | 2.910 | 0.000 | 0.00 | 23.8 |
| 1.0 | 9.29 | 8.86 | 8.06 | 0.19 | -0.39 | 0.29 | 0.00 | 0.00 | 0.00 | 0.00 | 0.00 | 0.00 | 2.956 | 0.000 | 0.00 | 24.4 |
| 1.1 | 9.73 | 9.18 | 8.37 | 0.17 | -0.39 | 0.34 | 0.00 | 0.00 | 0.00 | 0.00 | 0.00 | 0.00 | 3.016 | 0.000 | 0.00 | 25.1 |
| 1.2 | 10.42 | 9.63 | 8.88 | 0.12 | -0.35 | 0.41 | 0.00 | 0.00 | 0.00 | 0.00 | 0.00 | 0.00 | 3.105 | 0.000 | 0.00 | 26.2 |
| 1.3 | 11.54 | 10.25 | 9.72 | 0.05 | -0.26 | 0.53 | 0.00 | 0.00 | 0.00 | 0.00 | 0.00 | 0.00 | 3.241 | 0.000 | 0.00 | 27.9 |
| 1.4 | 12.07 | 11.05 | 9.78 | 0.21 | -0.76 | 0.76 | 1.86 | 0.28 | 1.73 | -0.30 | 0.72 | 0.06 | 3.317 | 0.194 | 2.75 | 29.0 |
| 1.5 | 11.98 | 12.53 | 9.33 | 0.28 | -1.60 | 1.06 | 2.37 | 0.95 | 2.09 | -0.30 | 0.17 | 0.28 | 3.369 | 0.268 | 4.07 | 29.5 |
| 1.6 | 13.32 | 13.33 | 9.08 | 0.37 | -1.40 | 1.31 | 3.02 | 3.13 | 2.30 | -0.54 | -0.40 | 0.92 | 3.475 | 0.406 | 6.58 | 30.7 |
| 1.7 | 13.90 | 13.07 | 9.17 | 1.16 | -1.61 | 0.79 | 5.79 | 4.86 | 1.94 | -0.76 | -0.69 | 1.69 | 3.521 | 0.596 | 10.27 | 31.8 |
| 1.8 | 12.77 | 12.25 | 10.25 | 1.86 | -1.66 | 0.21 | 8.18 | 7.49 | 2.46 | 0.72 | -1.40 | 1.77 | 3.534 | 0.855 | 15.59 | 33.3 |
| 1.9 | 10.73 | 9.06 | 10.15 | 0.05 | -1.01 | -0.29 | 10.06 | 8.24 | 3.83 | 1.26 | -2.55 | 1.90 | 3.346 | 1.102 | 21.23 | 33.7 |
| 2.0 | 7.23 | 7.55 | 9.39 | 0.03 | 0.82 | -0.93 | 11.14 | 6.77 | 4.35 | -0.08 | -2.62 | 1.72 | 3.083 | 1.204 | 24.40 | 33.0 |
| 2.1 | 4.69 | 7.76 | 9.65 | 0.92 | 1.59 | -0.97 | 7.83 | 5.86 | 4.20 | 0.16 | -0.90 | 1.41 | 2.902 | 1.027 | 21.86 | 30.6 |
| 2.2 | 6.08 | 8.02 | 9.86 | 0.56 | 0.64 | -1.79 | 6.77 | 5.43 | 5.50 | 0.60 | -0.19 | 1.81 | 2.993 | 0.985 | 21.97 | 30.1 |
| 2.3 | 5.97 | 9.35 | 9.31 | 0.96 | 0.46 | -2.83 | 6.98 | 6.09 | 6.42 | 0.71 | -0.33 | 0.56 | 3.056 | 1.063 | 24.78 | 31.1 |
| 2.4 | 5.48 | 8.56 | 8.04 | 0.08 | 0.13 | -2.43 | 6.96 | 8.19 | 7.40 | 1.65 | -0.18 | -0.96 | 2.990 | 1.257 | 30.57 | 31.5 |
| 2.5 | 5.61 | 7.18 | 6.99 | -0.81 | -0.08 | -1.08 | 6.37 | 8.36 | 6.74 | 0.71 | -0.64 | -1.44 | 2.857 | 1.253 | 31.75 | 30.3 |
| 2.6 | 5.78 | 6.22 | 7.27 | -0.38 | 0.34 | -0.65 | 6.95 | 8.91 | 6.90 | -0.08 | -0.92 | -0.77 | 2.861 | 1.327 | 34.96 | 31.3 |
| 2.7 | 5.27 | 4.51 | 6.36 | 0.33 | 0.78 | -0.78 | 7.08 | 8.50 | 7.54 | -0.05 | -0.81 | -0.98 | 2.719 | 1.417 | 38.79 | 31.5 |
| 2.8 | 5.10 | 3.79 | 5.78 | 0.34 | 1.17 | -0.22 | 7.67 | 7.56 | 7.34 | 0.61 | -0.29 | -1.22 | 2.633 | 1.429 | 40.56 | 31.0 |
| 2.9 | 3.62 | 3.45 | 5.18 | 0.00 | 0.80 | 0.34 | 7.89 | 6.68 | 7.71 | 0.50 | 0.38 | -0.82 | 2.506 | 1.482 | 43.57 | 30.9 |
| 3.0 | 2.78 | 3.42 | 3.83 | 0.03 | 0.40 | 0.36 | 6.77 | 5.67 | 7.05 | 0.52 | 0.30 | -0.17 | 2.307 | 1.408 | 42.80 | 28.6 |
| 3.1 | 3.17 | 4.37 | 4.47 | -0.09 | 0.34 | -0.15 | 5.90 | 5.03 | 5.94 | 0.57 | 0.37 | -0.03 | 2.335 | 1.204 | 37.83 | 25.8 |
| 3.2 | 3.46 | 5.32 | 5.01 | -0.31 | -0.06 | -0.14 | 6.12 | 5.53 | 6.83 | 0.52 | 0.51 | -0.35 | 2.478 | 1.243 | 40.32 | 27.5 |
| 3.3 | 3.21 | 5.28 | 3.84 | -0.43 | -0.42 | 0.06 | 6.28 | 6.96 | 7.65 | 0.19 | 0.02 | -0.22 | 2.469 | 1.410 | 47.15 | 29.7 |
| 3.4 | 2.65 | 3.79 | 2.78 | -0.11 | -0.02 | 0.10 | 6.16 | 7.23 | 6.80 | -0.11 | -0.34 | -0.08 | 2.288 | 1.471 | 50.68 | 29.5 |
| 3.5 | 2.65 | 3.59 | 2.99 | 0.27 | 0.19 | -0.10 | 5.65 | 6.52 | 6.17 | 0.19 | -0.13 | 0.29 | 2.227 | 1.372 | 48.68 | 27.6 |
| 3.6 | 2.63 | 3.37 | 2.88 | -0.04 | 0.23 | -0.60 | 5.72 | 6.72 | 6.52 | 0.53 | 0.05 | 0.02 | 2.229 | 1.417 | 51.72 | 28.3 |
| 3.7 | 2.38 | 3.04 | 2.11 | -0.26 | -0.01 | -0.38 | 5.60 | 6.29 | 6.08 | 0.29 | 0.23 | -0.36 | 2.123 | 1.412 | 52.95 | 27.7 |
| 3.8 | 2.30 | 3.29 | 2.40 | -0.19 | -0.20 | -0.23 | 5.31 | 6.43 | 5.53 | 0.08 | 0.09 | -0.21 | 2.121 | 1.356 | 52.22 | 26.8 |
| 3.9 | 2.45 | 2.71 | 2.32 | 0.11 | -0.28 | -0.33 | 5.21 | 6.78 | 5.77 | 0.09 | -0.03 | -0.24 | 2.112 | 1.402 | 55.43 | 27.4 |
| 4.0 | 2.41 | 2.17 | 1.98 | 0.08 | -0.30 | -0.37 | 5.55 | 6.47 | 5.54 | 0.35 | -0.19 | -0.29 | 2.054 | 1.425 | 57.78 | 27.7 |
| 4.1 | 1.85 | 2.00 | 1.87 | -0.04 | -0.23 | -0.34 | 5.49 | 6.10 | 5.30 | 0.36 | -0.39 | -0.54 | 1.981 | 1.420 | 59.03 | 27.3 |
| 4.2 | 1.75 | 2.05 | 1.93 | -0.08 | -0.05 | -0.04 | 5.22 | 6.10 | 5.10 | 0.36 | -0.36 | -0.45 | 1.963 | 1.394 | 59.35 | 26.6 |
| 4.3 | 1.49 | 1.42 | 1.76 | -0.11 | -0.06 | -0.20 | 5.13 | 6.26 | 5.29 | 0.32 | -0.49 | -0.41 | 1.915 | 1.453 | 63.31 | 27.6 |
| 4.4 | 1.35 | 0.97 | 1.40 | -0.13 | 0.27 | 0.04 | 4.82 | 5.50 | 4.98 | 0.41 | -0.45 | -0.53 | 1.801 | 1.416 | 63.14 | 26.7 |
| 4.5 | 1.23 | 1.22 | 1.37 | -0.25 | 0.27 | 0.03 | 4.60 | 5.04 | 4.67 | 0.33 | -0.18 | -0.26 | 1.762 | 1.353 | 61.69 | 25.5 |
| 4.6 | 1.31 | 1.34 | 1.46 | -0.20 | 0.15 | -0.14 | 4.28 | 4.91 | 4.52 | 0.31 | -0.10 | -0.35 | 1.753 | 1.304 | 60.80 | 24.4 |
| 4.7 | 1.33 | 1.57 | 1.34 | -0.25 | -0.01 | -0.07 | 4.20 | 4.83 | 4.50 | 0.39 | -0.12 | -0.52 | 1.753 | 1.287 | 61.31 | 24.0 |
| 4.8 | 1.44 | 1.49 | 1.36 | -0.42 | -0.02 | 0.12 | 3.94 | 5.20 | 4.22 | 0.39 | -0.36 | -0.56 | 1.747 | 1.274 | 61.97 | 23.6 |
| 4.9 | 1.68 | 1.04 | 1.46 | -0.61 | 0.27 | 0.29 | 4.10 | 5.06 | 4.30 | 0.22 | -0.39 | -0.44 | 1.745 | 1.286 | 63.85 | 24.1 |
| 5.0 | 1.45 | 1.05 | 1.25 | -0.55 | 0.31 | 0.28 | 4.19 | 4.70 | 4.33 | -0.13 | -0.10 | -0.26 | 1.708 | 1.290 | 65.38 | 24.3 |
| 5.1 | 1.44 | 1.19 | 1.07 | -0.25 | 0.11 | 0.21 | 4.09 | 4.88 | 4.17 | -0.22 | -0.13 | -0.25 | 1.701 | 1.288 | 66.55 | 24.0 |
| 5.2 | 1.33 | 0.64 | 1.05 | -0.03 | 0.14 | 0.26 | 4.14 | 5.01 | 3.97 | -0.10 | -0.15 | -0.20 | 1.657 | 1.320 | 69.56 | 24.6 |
| 5.3 | 1.15 | 0.35 | 0.96 | -0.08 | 0.04 | 0.19 | 4.00 | 4.46 | 3.93 | 0.19 | -0.29 | -0.12 | 1.586 | 1.302 | 69.94 | 24.3 |
| 5.4 | 1.17 | 0.43 | 0.85 | -0.32 | 0.37 | 0.15 | 3.78 | 4.16 | 3.63 | 0.12 | -0.38 | -0.14 | 1.542 | 1.249 | 68.38 | 23.2 |
| 5.5 | 1.32 | 0.50 | 1.04 | -0.24 | 0.42 | 0.16 | 3.75 | 3.97 | 3.41 | -0.04 | -0.04 | -0.15 | 1.547 | 1.200 | 66.91 | 22.2 |
| 5.6 | 1.27 | 0.55 | 1.23 | -0.18 | 0.22 | 0.12 | 3.90 | 3.85 | 3.44 | 0.05 | 0.00 | -0.09 | 1.562 | 1.194 | 67.75 | 21.9 |
| 5.7 | 1.10 | 0.64 | 1.21 | -0.28 | 0.17 | 0.02 | 3.80 | 3.75 | 3.61 | 0.07 | -0.10 | -0.22 | 1.555 | 1.197 | 69.16 | 22.0 |
| 5.8 | 1.16 | 0.69 | 0.99 | -0.33 | 0.26 | 0.23 | 3.79 | 3.79 | 3.65 | -0.02 | -0.16 | -0.34 | 1.551 | 1.207 | 70.98 | 22.2 |
| 5.9 | 1.00 | 0.56 | 0.84 | -0.33 | 0.33 | 0.35 | 3.83 | 3.88 | 3.44 | -0.15 | -0.08 | -0.13 | 1.517 | 1.225 | 73.27 | 22.8 |
| 6.0 | 0.94 | 0.29 | 0.86 | -0.18 | 0.34 | 0.22 | 3.71 | 3.68 | 3.32 | -0.23 | 0.04 | -0.04 | 1.472 | 1.212 | 73.69 | 22.6 |
| 6.1 | 1.00 | 0.42 | 0.81 | -0.11 | 0.21 | 0.24 | 3.77 | 3.39 | 3.22 | -0.17 | 0.12 | -0.09 | 1.463 | 1.182 | 73.10 | 21.8 |
| 6.2 | 0.71 | 0.50 | 0.87 | -0.09 | 0.12 | 0.26 | 4.00 | 3.47 | 3.05 | -0.21 | 0.00 | -0.03 | 1.460 | 1.201 | 75.44 | 22.1 |
| 6.3 | 0.25 | 0.34 | 0.95 | 0.11 | 0.22 | 0.26 | 3.71 | 3.44 | 3.08 | -0.18 | -0.01 | 0.04 | 1.408 | 1.211 | 77.36 | 22.6 |
| 6.4 | 0.25 | 0.21 | 0.87 | 0.07 | 0.18 | 0.20 | 3.35 | 3.28 | 3.08 | 0.12 | 0.06 | 0.14 | 1.363 | 1.188 | 77.06 | 22.2 |
| 6.5 | 0.27 | 0.22 | 0.83 | -0.18 | 0.12 | 0.04 | 3.15 | 3.02 | 2.94 | 0.05 | 0.02 | 0.13 | 1.324 | 1.147 | 75.57 | 21.3 |
| 6.6 | 0.35 | 0.33 | 0.93 | -0.12 | 0.15 | -0.01 | 2.99 | 2.94 | 2.89 | -0.12 | -0.01 | 0.05 | 1.328 | 1.107 | 74.07 | 20.3 |
| 6.7 | 0.43 | 0.31 | 0.89 | -0.01 | 0.15 | -0.03 | 2.96 | 2.86 | 2.91 | -0.09 | -0.01 | -0.04 | 1.323 | 1.099 | 74.64 | 20.0 |
| 6.8 | 0.37 | 0.41 | 0.92 | -0.02 | 0.18 | 0.04 | 2.93 | 2.73 | 2.83 | -0.03 | -0.01 | -0.11 | 1.314 | 1.077 | 74.20 | 19.5 |
| 6.9 | 0.30 | 0.50 | 0.95 | -0.04 | 0.19 | 0.15 | 2.81 | 2.78 | 2.88 | -0.03 | 0.02 | -0.08 | 1.317 | 1.072 | 75.00 | 19.4 |
| 7.0 | 0.32 | 0.40 | 0.88 | -0.04 | 0.16 | 0.15 | 2.62 | 2.78 | 2.92 | -0.01 | 0.03 | 0.03 | 1.296 | 1.069 | 75.88 | 19.4 |
| 7.1 | 0.47 | 0.41 | 0.78 | -0.07 | 0.17 | 0.06 | 2.58 | 2.66 | 2.89 | -0.02 | 0.01 | 0.08 | 1.288 | 1.052 | 75.71 | 18.9 |
| 7.2 | 0.41 | 0.36 | 0.69 | -0.06 | 0.22 | -0.04 | 2.62 | 2.64 | 2.82 | -0.08 | 0.03 | 0.03 | 1.270 | 1.061 | 77.39 | 19.2 |
| 7.3 | 0.38 | 0.37 | 0.67 | 0.03 | 0.20 | -0.05 | 2.50 | 2.42 | 2.68 | -0.08 | 0.13 | -0.09 | 1.235 | 1.026 | 75.90 | 18.5 |
| 7.4 | 0.37 | 0.55 | 0.75 | 0.08 | 0.12 | 0.05 | 2.43 | 2.39 | 2.68 | 0.02 | 0.13 | -0.13 | 1.248 | 1.002 | 75.14 | 17.7 |
| 7.5 | 0.37 | 0.57 | 0.62 | -0.02 | 0.07 | 0.08 | 2.30 | 2.43 | 2.74 | 0.10 | 0.08 | -0.12 | 1.238 | 1.006 | 76.48 | 17.8 |
| 7.6 | 0.44 | 0.62 | 0.49 | -0.07 | 0.11 | 0.15 | 2.21 | 2.45 | 2.54 | 0.02 | 0.04 | -0.10 | 1.219 | 0.984 | 75.83 | 17.3 |
| 7.7 | 0.49 | 0.58 | 0.60 | -0.04 | 0.11 | 0.17 | 2.14 | 2.53 | 2.40 | 0.00 | 0.08 | 0.00 | 1.220 | 0.966 | 75.37 | 16.8 |
| 7.8 | 0.58 | 0.46 | 0.65 | -0.04 | 0.09 | 0.07 | 2.11 | 2.52 | 2.40 | 0.02 | 0.06 | 0.01 | 1.220 | 0.961 | 75.95 | 16.6 |
| 7.9 | 0.61 | 0.40 | 0.66 | -0.07 | 0.10 | 0.10 | 2.14 | 2.40 | 2.39 | 0.03 | 0.04 | -0.04 | 1.211 | 0.954 | 76.35 | 16.5 |
| 8.0 | 0.60 | 0.41 | 0.62 | -0.08 | 0.14 | 0.14 | 2.14 | 2.35 | 2.38 | -0.02 | 0.02 | 0.00 | 1.203 | 0.951 | 77.12 | 16.5 |
| 8.1 | 0.59 | 0.39 | 0.60 | -0.03 | 0.15 | 0.11 | 2.07 | 2.28 | 2.30 | -0.03 | 0.09 | 0.06 | 1.185 | 0.936 | 76.83 | 16.2 |
| 8.2 | 0.65 | 0.38 | 0.61 | -0.02 | 0.11 | 0.04 | 2.04 | 2.22 | 2.28 | 0.01 | 0.09 | 0.05 | 1.182 | 0.922 | 76.62 | 15.8 |
| 8.3 | 0.66 | 0.39 | 0.63 | -0.06 | 0.12 | 0.04 | 2.07 | 2.13 | 2.22 | 0.01 | 0.11 | 0.04 | 1.177 | 0.909 | 76.49 | 15.5 |
| 8.4 | 0.62 | 0.44 | 0.64 | -0.03 | 0.09 | -0.01 | 2.02 | 2.08 | 2.26 | -0.03 | 0.11 | 0.03 | 1.176 | 0.902 | 76.83 | 15.3 |
| 8.5 | 0.67 | 0.48 | 0.54 | 0.01 | 0.09 | -0.02 | 1.99 | 2.07 | 2.24 | 0.01 | 0.12 | -0.05 | 1.170 | 0.898 | 77.35 | 15.2 |
| 8.6 | 0.67 | 0.46 | 0.50 | -0.01 | 0.03 | 0.05 | 1.98 | 2.08 | 2.14 | 0.05 | 0.13 | -0.08 | 1.158 | 0.893 | 77.88 | 15.1 |
| 8.7 | 0.69 | 0.42 | 0.51 | -0.03 | 0.02 | 0.07 | 1.96 | 2.03 | 2.07 | 0.05 | 0.06 | -0.05 | 1.146 | 0.881 | 77.67 | 14.8 |
| 8.8 | 0.71 | 0.42 | 0.51 | -0.07 | 0.06 | 0.08 | 1.97 | 1.95 | 1.97 | 0.09 | 0.02 | -0.04 | 1.137 | 0.863 | 77.00 | 14.5 |
| 8.9 | 0.70 | 0.47 | 0.60 | -0.12 | 0.12 | 0.09 | 1.98 | 1.88 | 1.93 | 0.05 | 0.03 | -0.01 | 1.141 | 0.845 | 76.24 | 14.0 |
| 9.0 | 0.66 | 0.51 | 0.63 | -0.12 | 0.13 | 0.07 | 1.99 | 1.88 | 1.94 | 0.01 | 0.08 | 0.00 | 1.147 | 0.844 | 76.97 | 13.9 |
| 9.1 | 0.63 | 0.52 | 0.62 | -0.13 | 0.14 | 0.07 | 1.95 | 1.85 | 1.94 | -0.02 | 0.13 | -0.01 | 1.138 | 0.842 | 77.63 | 13.9 |
| 9.2 | 0.60 | 0.56 | 0.62 | -0.10 | 0.09 | 0.08 | 1.92 | 1.81 | 1.90 | -0.07 | 0.18 | 0.01 | 1.132 | 0.829 | 77.33 | 13.6 |
| 9.3 | 0.59 | 0.64 | 0.66 | -0.07 | 0.03 | 0.05 | 1.85 | 1.83 | 1.90 | -0.06 | 0.17 | 0.03 | 1.138 | 0.818 | 77.09 | 13.2 |
| 9.4 | 0.65 | 0.62 | 0.62 | -0.04 | 0.00 | 0.02 | 1.82 | 1.93 | 1.96 | -0.07 | 0.13 | 0.00 | 1.148 | 0.828 | 78.90 | 13.3 |
| 9.5 | 0.63 | 0.52 | 0.52 | -0.04 | 0.02 | 0.02 | 1.85 | 1.94 | 1.90 | -0.06 | 0.10 | -0.03 | 1.125 | 0.843 | 81.13 | 13.9 |
| 9.6 | 0.61 | 0.46 | 0.52 | -0.01 | 0.03 | 0.06 | 1.80 | 1.87 | 1.79 | -0.08 | 0.13 | -0.05 | 1.101 | 0.826 | 80.39 | 13.6 |
| 9.7 | 0.61 | 0.46 | 0.58 | 0.02 | -0.01 | 0.07 | 1.79 | 1.76 | 1.74 | -0.04 | 0.13 | -0.03 | 1.095 | 0.805 | 79.13 | 13.0 |
| 9.8 | 0.59 | 0.55 | 0.62 | 0.00 | -0.02 | 0.09 | 1.77 | 1.76 | 1.75 | -0.01 | 0.10 | -0.03 | 1.105 | 0.797 | 79.17 | 12.8 |
| 9.9 | 0.57 | 0.50 | 0.60 | -0.02 | 0.01 | 0.11 | 1.72 | 1.82 | 1.73 | -0.02 | 0.08 | 0.00 | 1.096 | 0.802 | 80.47 | 13.0 |
| 10.0 | 0.58 | 0.43 | 0.62 | -0.01 | 0.02 | 0.09 | 1.68 | 1.76 | 1.72 | -0.03 | 0.10 | 0.02 | 1.084 | 0.793 | 80.41 | 12.8 |
| 10.1 | 0.62 | 0.45 | 0.60 | 0.00 | 0.00 | 0.08 | 1.63 | 1.70 | 1.73 | -0.02 | 0.13 | 0.03 | 1.080 | 0.781 | 79.92 | 12.5 |
| 10.2 | 0.65 | 0.44 | 0.56 | 0.00 | -0.03 | 0.06 | 1.64 | 1.69 | 1.71 | -0.01 | 0.11 | 0.03 | 1.077 | 0.781 | 80.70 | 12.5 |
| 10.3 | 0.65 | 0.41 | 0.54 | 0.00 | -0.02 | 0.05 | 1.66 | 1.64 | 1.63 | -0.01 | 0.08 | 0.00 | 1.063 | 0.772 | 80.64 | 12.4 |
| 10.4 | 0.61 | 0.43 | 0.59 | 0.03 | 0.00 | 0.10 | 1.65 | 1.57 | 1.58 | 0.02 | 0.09 | 0.01 | 1.057 | 0.758 | 79.87 | 12.1 |
| 10.5 | 0.61 | 0.46 | 0.62 | -0.01 | -0.01 | 0.08 | 1.60 | 1.54 | 1.61 | 0.06 | 0.12 | 0.06 | 1.058 | 0.747 | 79.52 | 11.8 |
| 10.6 | 0.63 | 0.45 | 0.58 | -0.06 | -0.05 | 0.04 | 1.59 | 1.53 | 1.60 | 0.04 | 0.13 | 0.05 | 1.055 | 0.746 | 80.15 | 11.8 |
| 10.7 | 0.61 | 0.46 | 0.58 | -0.07 | -0.07 | 0.05 | 1.58 | 1.47 | 1.53 | 0.01 | 0.08 | 0.02 | 1.042 | 0.733 | 79.46 | 11.5 |
| 10.8 | 0.61 | 0.51 | 0.64 | -0.05 | -0.04 | 0.06 | 1.57 | 1.45 | 1.52 | 0.00 | 0.08 | 0.02 | 1.051 | 0.719 | 78.72 | 11.1 |
| 10.9 | 0.59 | 0.51 | 0.66 | -0.05 | -0.05 | 0.07 | 1.53 | 1.45 | 1.54 | 0.01 | 0.10 | 0.04 | 1.051 | 0.719 | 79.44 | 11.1 |
| 11.0 | 0.62 | 0.51 | 0.63 | -0.05 | -0.10 | 0.05 | 1.51 | 1.44 | 1.60 | 0.00 | 0.10 | 0.06 | 1.052 | 0.721 | 80.39 | 11.1 |
| 11.1 | 0.61 | 0.50 | 0.50 | -0.06 | -0.11 | 0.03 | 1.50 | 1.42 | 1.57 | 0.01 | 0.04 | 0.04 | 1.031 | 0.725 | 81.55 | 11.4 |
| 11.2 | 0.62 | 0.52 | 0.50 | -0.10 | -0.07 | 0.04 | 1.47 | 1.37 | 1.43 | 0.00 | 0.02 | 0.02 | 1.016 | 0.699 | 79.34 | 10.8 |
| 11.3 | 0.65 | 0.55 | 0.58 | -0.10 | -0.07 | 0.06 | 1.47 | 1.36 | 1.38 | -0.05 | 0.04 | 0.02 | 1.028 | 0.682 | 78.09 | 10.3 |
| 11.5 | 0.58 | 0.55 | 0.61 | -0.04 | -0.08 | 0.04 | 1.48 | 1.32 | 1.40 | -0.06 | -0.02 | 0.06 | 1.024 | 0.683 | 79.61 | 10.3 |
| 12.0 | 0.60 | 0.60 | 0.69 | 0.02 | -0.02 | 0.03 | 1.33 | 1.31 | 1.33 | -0.03 | -0.02 | 0.06 | 1.023 | 0.647 | 78.70 | 9.3 |
| 12.5 | 0.61 | 0.57 | 0.66 | 0.00 | -0.01 | -0.03 | 1.25 | 1.21 | 1.26 | -0.03 | 0.01 | 0.00 | 1.000 | 0.621 | 78.63 | 8.8 |
| 13.0 | 0.64 | 0.64 | 0.62 | 0.01 | 0.00 | 0.00 | 1.20 | 1.11 | 1.21 | -0.04 | 0.01 | 0.00 | 0.993 | 0.591 | 77.93 | 8.1 |
| 13.5 | 0.64 | 0.66 | 0.68 | -0.02 | -0.01 | 0.02 | 1.15 | 1.10 | 1.13 | -0.05 | 0.00 | 0.01 | 0.990 | 0.569 | 77.83 | 7.6 |
| 14.0 | 0.64 | 0.70 | 0.70 | 0.01 | -0.02 | 0.02 | 1.06 | 1.04 | 1.09 | -0.02 | 0.01 | 0.02 | 0.986 | 0.541 | 76.79 | 6.9 |
| 14.5 | 0.69 | 0.73 | 0.74 | 0.01 | 0.01 | 0.03 | 0.98 | 0.97 | 0.99 | -0.02 | 0.01 | 0.03 | 0.985 | 0.499 | 73.31 | 6.0 |
| 15.0 | 0.76 | 0.75 | 0.77 | -0.01 | -0.01 | 0.02 | 1.00 | 0.99 | 0.98 | -0.01 | 0.00 | 0.04 | 1.002 | 0.493 | 74.95 | 5.7 |
| 15.5 | 0.79 | 0.80 | 0.85 | 0.00 | -0.02 | -0.03 | 0.98 | 0.96 | 1.00 | 0.02 | 0.03 | 0.01 | 1.021 | 0.480 | 75.35 | 5.4 |
| 16.0 | 0.79 | 0.79 | 0.78 | 0.01 | -0.05 | -0.02 | 0.96 | 0.98 | 1.02 | -0.03 | -0.02 | 0.01 | 1.011 | 0.488 | 79.14 | 5.6 |
| 16.5 | 0.76 | 0.75 | 0.76 | 0.02 | -0.03 | 0.01 | 0.97 | 0.91 | 0.97 | 0.00 | -0.01 | 0.00 | 0.992 | 0.478 | 79.96 | 5.5 |
| 17.0 | 0.76 | 0.73 | 0.77 | -0.01 | -0.01 | 0.01 | 0.89 | 0.89 | 0.92 | -0.01 | 0.00 | 0.01 | 0.983 | 0.459 | 79.09 | 5.1 |
| 17.5 | 0.83 | 0.77 | 0.82 | 0.01 | -0.01 | 0.01 | 0.84 | 0.85 | 0.86 | 0.01 | 0.00 | 0.01 | 0.995 | 0.427 | 75.70 | 4.4 |
| 18.0 | 0.86 | 0.84 | 0.83 | -0.01 | -0.02 | 0.01 | 0.88 | 0.86 | 0.87 | -0.01 | -0.01 | 0.03 | 1.013 | 0.429 | 78.30 | 4.4 |
| 18.5 | 0.92 | 0.89 | 0.88 | -0.02 | 0.00 | -0.01 | 0.89 | 0.87 | 0.85 | 0.00 | -0.02 | 0.01 | 1.035 | 0.420 | 78.78 | 4.1 |
| 19.0 | 0.90 | 0.86 | 0.92 | 0.00 | 0.00 | -0.01 | 0.93 | 0.88 | 0.87 | -0.01 | -0.02 | 0.00 | 1.037 | 0.431 | 82.91 | 4.3 |
| 19.5 | 0.93 | 0.91 | 0.93 | -0.01 | 0.00 | -0.03 | 0.91 | 0.88 | 0.88 | -0.01 | -0.03 | 0.01 | 1.051 | 0.424 | 83.80 | 4.2 |
| 20.0 | 0.94 | 0.91 | 0.96 | -0.01 | 0.02 | 0.02 | 0.98 | 0.96 | 0.96 | -0.02 | -0.02 | 0.00 | 1.068 | 0.452 | 91.61 | 4.7 |
| 20.5 | 0.91 | 0.96 | 1.05 | 0.02 | 0.02 | 0.00 | 1.03 | 1.00 | 1.04 | 0.02 | -0.02 | 0.03 | 1.091 | 0.468 | 97.31 | 5.0 |
| 21.0 | 0.91 | 0.92 | 0.95 | 0.02 | 0.07 | -0.01 | 1.13 | 1.07 | 1.17 | -0.02 | 0.02 | 0.04 | 1.092 | 0.516 | 109.73 | 5.9 |
| 21.5 | 0.71 | 0.82 | 0.81 | 0.01 | 0.04 | -0.04 | 1.17 | 1.15 | 1.21 | 0.01 | 0.01 | -0.02 | 1.047 | 0.563 | 122.66 | 7.1 |
| 22.0 | 0.71 | 0.72 | 0.71 | -0.02 | 0.03 | 0.01 | 1.16 | 1.16 | 1.16 | -0.02 | 0.03 | -0.03 | 1.017 | 0.569 | 126.83 | 7.4 |
| 22.5 | 0.60 | 0.67 | 0.66 | 0.04 | 0.02 | 0.00 | 1.22 | 1.23 | 1.25 | -0.01 | 0.08 | -0.01 | 1.006 | 0.611 | 139.32 | 8.5 |
| 23.0 | 0.54 | 0.52 | 0.49 | 0.01 | -0.05 | 0.07 | 1.20 | 1.21 | 1.30 | 0.02 | 0.05 | -0.03 | 0.963 | 0.641 | 149.43 | 9.7 |
| 23.5 | 0.35 | 0.39 | 0.31 | -0.02 | -0.08 | 0.01 | 1.18 | 1.18 | 1.17 | 0.03 | -0.01 | 0.03 | 0.888 | 0.661 | 157.47 | 11.3 |

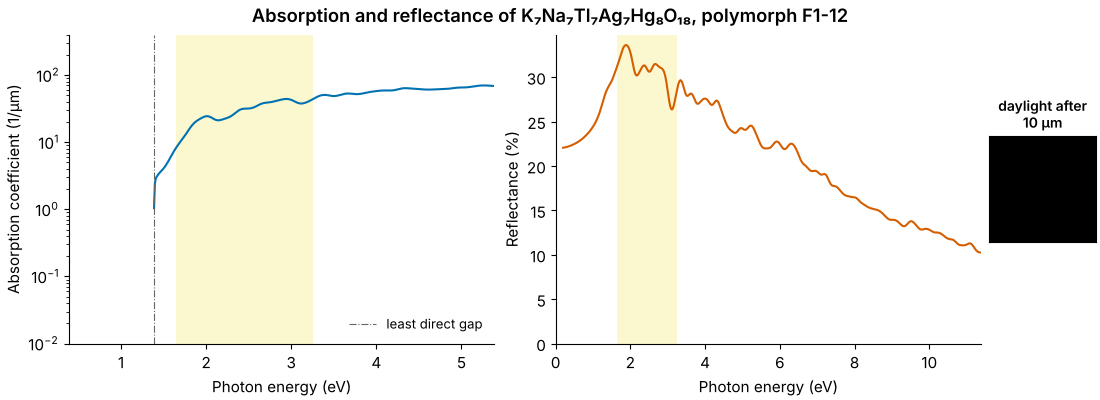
The absorption coefficient of the mean permittivity (left), and the reflectance face on as a mean over polarisations, smoothed by 0.05 eV (middle), moved up by 0.30 eV to HSE06's gap. Yellow marks the visible range. The square is the colour of daylight after 10 µm of the crystal, with no loss to reflection.

Daylight that has passed 10 µm of the crystal has the CIELAB coordinates L* 0, a* 0, b* 0, which is black. With no shift it has L* 0, a* 0, b* 0, which is black. Daylight and the eye are the CIE's standards, D65 and the observer of 1931.

These are the most prominent peaks of the mean ε₂ between bands below 11 eV, after smoothing by 0.1 eV. The shares are those of the transitions within 0.25 eV of each, by the shells on which they start and end.

| Energy (eV) | ε₂ | Largest shares |
| --- | --- | --- |
| 1.96 | 6.95 | O p → O p 15% |
| 2.70 | 7.58 | O p → O p 18% and O p → Hg p 9% |

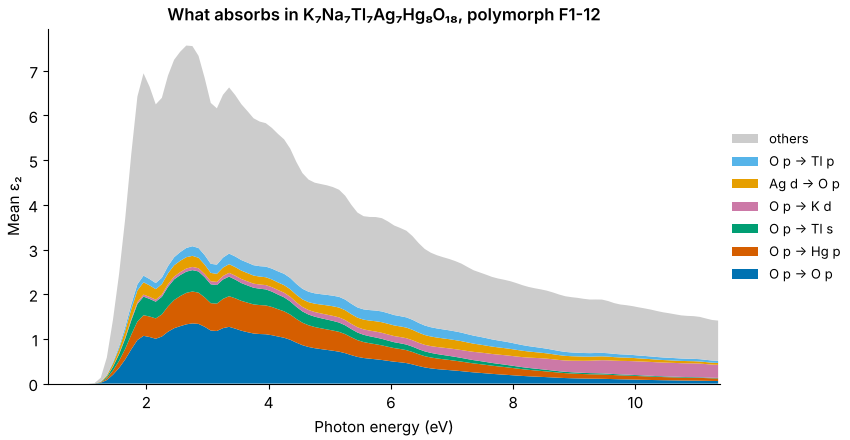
The mean ε₂, moved up by 0.30 eV to HSE06's gap, smoothed by 0.1 eV and split by the shells on which its transitions start and end. The shares are those at the coarser mesh's points, by the states' weights in the atoms' spheres.

#### Energy loss and films

A fast electron loses energy in proportion to −Im(1/ε), which peaks at a plasmon, where ε₁ passes through zero. A peak at which ε₁ stays far from zero comes from transitions between bands, and the main plasmon can lie above the range shown. Local fields, which are left out, move such peaks, and transitions above 30 eV count here only by their static part. The curve is highest near the end of its range, and isn't reliable there, since local fields can damp such a rise strongly and the calculated bands are running out.

A free-standing film of thickness d passes the share |(1 − r²) e^(iδ) / (1 − r² e^(2iδ))|² of the light, with r = (√ε − 1)/(√ε + 1) and δ = 2π √ε d/λ. The table gives it in %, for the mean permittivity.

| Wavelength (nm) | 50 nm | 200 nm | 1000 nm |
| --- | --- | --- | --- |
| 193 | 2.3 | 0.0 | 0.0 |
| 248 | 3.5 | 0.0 | 0.0 |
| 355 | 6.4 | 0.0 | 0.0 |
| 405 | 9.7 | 0.0 | 0.0 |
| 486 | 10.6 | 0.1 | 0.0 |
| 589 | 16.3 | 0.7 | 0.0 |
| 656 | 14.1 | 0.8 | 0.0 |
| 1064 | 46.2 | 71.1 | 54.8 |
| 1550 | 67.4 | 54.4 | 50.0 |
| 2500 | 84.9 | 40.7 | 58.3 |

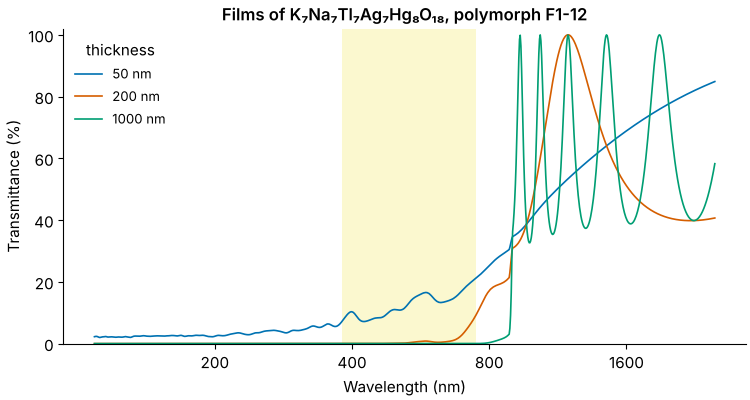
The transmittance of free-standing films of fine grains, with their interference fringes, moved up by 0.30 eV to HSE06's gap. Yellow marks the visible range.

#### Refractive index

Under the gap the principal indices are the roots of the tensor's eigenvalues, and the birefringence is the greatest less the least. The lattice's part, which lowers the index in the infrared, is left out.

| Wavelength (nm) | Least | Middle | Greatest | Mean | Birefringence |
| --- | --- | --- | --- | --- | --- |
| 1064 | 2.901 | 3.100 | 3.199 | 3.067 | 0.298 |
| 1550 | 2.732 | 2.908 | 2.978 | 2.873 | 0.246 |
| 2500 | 2.674 | 2.834 | 2.899 | 2.802 | 0.225 |
| 5000 | 2.650 | 2.804 | 2.867 | 2.774 | 0.217 |

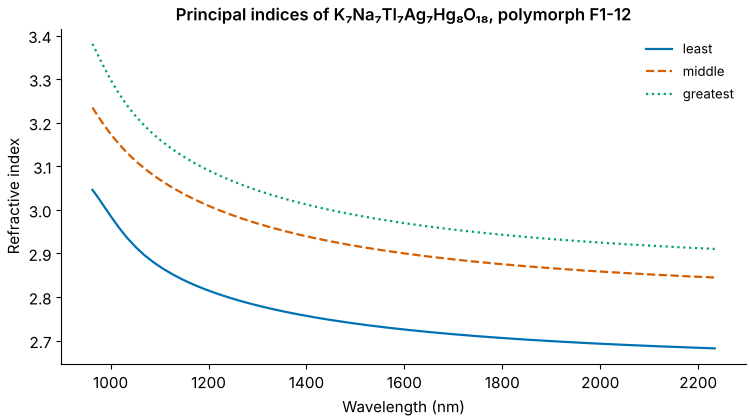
The three principal refractive indices where the crystal doesn't absorb by direct transitions, moved up by 0.30 eV to HSE06's gap. The lattice's part is left out.

Up to 1.04 eV the mean permittivity fits Sellmeier's form n² = 4.7461 + 2.9064 λ²/(λ² − 0.41787), with λ in µm, and misses by 1.2e-03 as a root mean square. From it come the group index, n − λ dn/dλ, and the dispersion of the group velocity, λ³/(2πc²) d²n/dλ². The lattice's part, which turns the dispersion negative in the infrared, is left out.

| Wavelength (nm) | Index | Group index | Dispersion (fs²/mm) |
| --- | --- | --- | --- |
| 1550 | 2.875 | 3.132 | 2654 |
| 2500 | 2.804 | 2.883 | 1148 |

#### Excitons

The gap is indirect, so this is the exciton between the two band edges, and not the one that light makes directly. The band structure's run gave the edges' curvatures along x, y and z, as inverse masses in units of the free electron's: 0.541, 0.409, 0.677 for holes and 0.556, 1.181, 0.310 for electrons. Their means are 0.542 and 0.682, so the reduced mass is μ = 1/(0.542 + 0.682) = 0.817. With the electronic permittivity ε = 7.65, the hydrogen model binds an exciton by 13.606 eV × μ/ε² = 190 meV, at a radius of 0.529 Å × ε/μ = 5.0 Å. That radius is under 8 Å, the least at which the model is trusted here, so the number only says that the exciton is tightly bound.

#### As a solar absorber

A film of thickness d with a mirror behind it absorbs the share 1 − exp(−2αd) of each energy in the standard spectrum AM1.5G (ASTM G173, 1000 W/m²), which gives its short-circuit current J. Its dark current is taken as the emission of a perfect absorber with its gap of 1.2962 eV, without spin–orbit coupling, at 300 K: J₀ = 2πq (kT)³ (x² + 2x + 2) exp(−x)/(h³c²) = 1.20e-16 mA/cm², with q the electron's charge and x the gap over kT. So a weak edge lowers the current, and isn't allowed to raise the open-circuit voltage, V = kT ln(J/J₀ + 1)/q. The efficiency is the greatest power on the diode's curve, J × V × the fill factor, over the sunlight's. All the sunlight above the gap would give 35.9 mA/cm² and 33.1%, which is Shockley and Queisser's limit. Defects, reflection and transport are left out.

| Thickness (nm) | J (mA/cm²) | Share of the light above the gap (%) | V (V) | Fill factor | Efficiency (%) |
| --- | --- | --- | --- | --- | --- |
| 50 | 24.47 | 68 | 1.030 | 0.885 | 22.3 |
| 100 | 28.83 | 80 | 1.035 | 0.885 | 26.4 |
| 200 | 31.53 | 88 | 1.037 | 0.885 | 28.9 |
| 500 | 33.11 | 92 | 1.038 | 0.885 | 30.4 |
| 1000 | 33.33 | 93 | 1.038 | 0.886 | 30.6 |
| 2000 | 33.35 | 93 | 1.038 | 0.886 | 30.7 |
| 5000 | 33.35 | 93 | 1.038 | 0.886 | 30.7 |

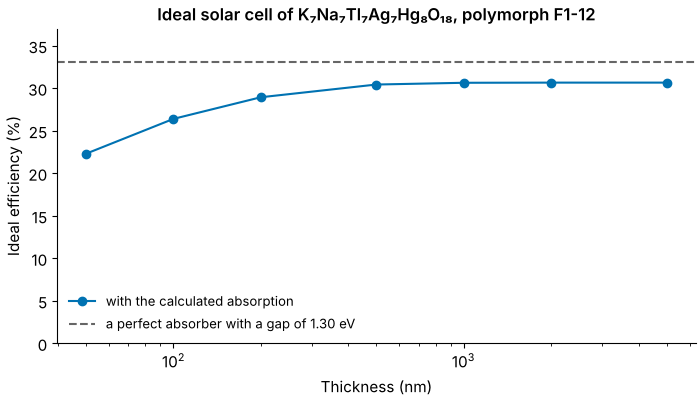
An ideal solar cell's efficiency against the film's thickness, with two passes of the light and a perfect absorber's dark current.

#### Error bars

Each value was found again from the coarser mesh's spectrum, and with the gap raised by its own error bar. Its error bar is the root of the sum of the two changes' squares. That covers the sampling of the Brillouin zone alone. The last column has each value with r²SCAN+rVV10's own gap, and so shows how much it hangs on the functional. Neither covers excitons, local fields or the lattice's motion.

|  | Finer mesh | Coarser mesh | Gap raised by its error bar | ± | With no shift |
| --- | --- | --- | --- | --- | --- |
| Mean electronic permittivity after the shift | 7.651 | 7.802 | 7.512 | 0.205 | 8.350 |
| Least principal permittivity | 6.985 | 7.293 | 6.869 | 0.329 | 7.562 |
| Greatest principal permittivity | 8.161 | 8.579 | 8.006 | 0.446 | 8.949 |
| Mean index at 1064 nm | 3.0669 | 3.1705 | 2.9990 | 0.1238 | – |
| Birefringence at 1064 nm without local fields | 0.2980 | 0.3638 | 0.2844 | 0.0672 | – |
| Energy at which absorption first reaches 1 per µm (eV) | 1.388 | 1.388 | 1.457 | 0.070 | 1.089 |
| Absorption 0.5 eV above the least direct gap (1/µm) | 20.69 | 24.50 | 21.50 | 3.89 | 17.21 |
| Absorption 1 eV above the least direct gap (1/µm) | 29.97 | 26.11 | 30.91 | 3.97 | 25.94 |
| Ideal solar efficiency of a 500 nm film (%) | 30.43 | 30.48 | 29.84 | 0.59 | 28.43 |
| Ideal solar efficiency of a 2 µm film (%) | 30.66 | 30.66 | 30.00 | 0.66 | 28.72 |
| Solar limit of a perfect absorber with the same gap (%) | 33.08 | 33.08 | 33.63 | 0.55 | 31.50 |
| Reflectance at 589 nm (%) | 30.44 | 30.89 | 32.34 | 1.95 | 31.52 |

The error bar of HSE06's gaps is the 0.0697 eV between its two meshes, and covers the mesh alone.

#### Limits

The least gap is 0.09 eV under the least direct one, and absorption between the two, which needs a phonon, is left out.

The shift rests on HSE06. Another hybrid can give another gap, which the error bars don't cover.

The exciton's radius is too small for the hydrogen model, so its binding is only a rough size.

Local fields differ between the axes, so they can change the birefringence by far more than its error bar here. A self-consistent response to a field includes them, and this spectrum doesn't.

Gaussians at a few k-points give the absorption just above the edge as separate bumps, and what they spill under the least direct gap is cut from ε₂ but kept in ε₁. So the onset and any thin film's efficiency are rough.

```

mean index at 1064 nm: 3.101, not 3.067 (1% more)
local fields are still left out, and the other values, tables and pictures keep the first bands
wall time: 1353 s on 16 CPU cores (AMD EPYC)
```

Further known sources of error: the limited number of empty bands.

## Carrier masses of K7Na7Tl7Ag7Hg8O18 (F1-12)

The bands are VASP's, in r²SCAN, with a Hubbard U where the polymorph has one.

The values are those of state F1-12, which stands for the polymorph.

### The bands

The cell, in Å, is the one relaxed in r²SCAN+rVV10, with 54 atoms. Tensors below are in its Cartesian frame, directions in square brackets are the nearest short multiples of its vectors, within 8°, and k-points are fractions of its reciprocal vectors.

```
    8.7604    -0.0063    -0.0066
    1.2713    10.6848     0.0393
    1.7286     3.8878    10.9698
```

The density was found in r²SCAN without spin–orbit coupling, in VASP, with plane waves to 500 eV on a 3×3×3 mesh. rVV10, which serves the forces, is left out.

VASP printed these iterations, with the energy, its change and the residuals:

```
       N       E                     dE             d eps       ncg     rms          rms(c)
DAV:   1    -0.113663261107E+04   -0.11366E+04   -0.11096E+01 13104   0.155E+01    0.455E+00
DAV:   2    -0.113639719453E+04    0.23542E+00   -0.11675E+00 16432   0.647E+00    0.214E+00
DAV:   3    -0.113639728414E+04   -0.89608E-04   -0.21137E-01 16760   0.233E+00    0.134E+00
DAV:   4    -0.113639372430E+04    0.35598E-02   -0.35520E-02 16528   0.820E-01    0.541E-01
DAV:   5    -0.113639270848E+04    0.10158E-02   -0.70149E-03 17048   0.416E-01    0.241E-01
DAV:   6    -0.113639269062E+04    0.17854E-04   -0.12189E-03 10560   0.191E-01    0.153E-01
DAV:   7    -0.113639242647E+04    0.26415E-03   -0.25597E-04  7312   0.900E-02    0.379E-02
DAV:   8    -0.113639245240E+04   -0.25922E-04   -0.14731E-04  6376   0.778E-02    0.151E-02
DAV:   9    -0.113639244746E+04    0.49376E-05   -0.76207E-05  6032   0.523E-02
   1 F= -.11363924E+04 E0= -.11363924E+04  d E =-.343302E-85
```

Transport needs the bands' slopes within a few kT of each edge, which a uniform mesh smooths over where a valley is narrow. So the levels were found on a 6×4×4 mesh, and its spacing was then halved, up to three times, wherever a band bends sharply near an edge. That gave 122 distinct k-points, 52 of them on the uniform mesh. 10 valence and 8 conduction bands come within 1.2 eV of the edges, and BoltzTraP2 fitted each by a Fourier series that reaches 96 Å in real space. The density, the levels and the fit took 15420 s on 16 CPUs (AMD EPYC).

These are the levels in eV that VASP returned at those k-points, beginning with the nearest to either edge. V1 is the highest valence level and C1 the lowest conduction level.

| k | V3 | V2 | V1 | C1 | C2 | C3 |
| --- | --- | --- | --- | --- | --- | --- |
| (0.5, 0.5, 0) | 2.6333 | 2.8648 | 3.2456 | 4.3968 | 4.5293 | 4.8249 |
| (0.5, 0, 0.25) | 2.7114 | 2.9487 | 3.1225 | 4.2135 | 4.4819 | 4.5948 |
| (0.417, 0, −0.375) | 2.7218 | 2.9272 | 3.0906 | 4.2139 | 4.4627 | 4.6471 |
| (0.417, 0, −0.25) | 2.7197 | 2.9369 | 3.1109 | 4.2149 | 4.5035 | 4.5986 |
| (0.5, 0, 0.125) | 2.7120 | 2.9569 | 3.1455 | 4.2157 | 4.4977 | 4.5707 |
| (0.5, 0, 0.375) | 2.7098 | 2.9405 | 3.1006 | 4.2164 | 4.4436 | 4.6287 |
| (0.5, 0, 0) | 2.7119 | 2.9604 | 3.1551 | 4.2180 | 4.5003 | 4.5587 |
| (0.5, 0, 0.5) | 2.7088 | 2.9370 | 3.0921 | 4.2191 | 4.4218 | 4.6492 |
| (0.417, 0, −0.125) | 2.7168 | 2.9478 | 3.1378 | 4.2220 | 4.5270 | 4.5503 |
| (0.417, 0, 0.5) | 2.7223 | 2.9241 | 3.0870 | 4.2237 | 4.4335 | 4.6575 |
| (0.333, 0.5, 0) | 2.6728 | 2.8433 | 3.2277 | 4.3674 | 4.5841 | 4.8158 |
| (0.417, 0, 0) | 2.7156 | 2.9540 | 3.1554 | 4.2274 | 4.4964 | 4.5631 |
| (0.417, 0, 0.125) | 2.7172 | 2.9517 | 3.1516 | 4.2287 | 4.4766 | 4.5883 |
| (0.417, 0.125, −0.375) | 2.7062 | 2.9288 | 3.0999 | 4.2299 | 4.4878 | 4.6501 |
| (0.333, 0, −0.375) | 2.7424 | 2.9034 | 3.0759 | 4.2301 | 4.4888 | 4.6701 |
| (0.417, 0, 0.25) | 2.7197 | 2.9419 | 3.1282 | 4.2319 | 4.4647 | 4.6023 |
| (0.417, 0, 0.375) | 2.7215 | 2.9303 | 3.1014 | 4.2338 | 4.4391 | 4.6260 |
| (0.417, 0.125, −0.25) | 2.6999 | 2.9322 | 3.1214 | 4.2339 | 4.5234 | 4.6156 |
| (0.333, 0, −0.25) | 2.7300 | 2.9194 | 3.0984 | 4.2359 | 4.5154 | 4.6143 |
| (0.5, 0.125, −0.25) | 2.6986 | 2.9324 | 3.1305 | 4.2368 | 4.4992 | 4.6060 |
| (0.333, 0.125, −0.375) | 2.7224 | 2.9099 | 3.0940 | 4.2369 | 4.5088 | 4.6988 |
| (0.333, 0, 0.5) | 2.7529 | 2.8942 | 3.0723 | 4.2396 | 4.4639 | 4.6736 |
| (0.5, 0.125, −0.375) | 2.6992 | 2.9290 | 3.1080 | 4.2397 | 4.4729 | 4.6100 |
| (0.5, 0.125, −0.125) | 2.6982 | 2.9381 | 3.1564 | 4.2429 | 4.4990 | 4.6093 |
| (0.333, 0, −0.125) | 2.7228 | 2.9344 | 3.1287 | 4.2449 | 4.5129 | 4.5761 |
| (0.417, 0.125, 0.5) | 2.7108 | 2.9310 | 3.0955 | 4.2482 | 4.4506 | 4.6633 |
| (0.333, 0.125, −0.25) | 2.7081 | 2.9156 | 3.1163 | 4.2485 | 4.5313 | 4.6404 |
| (0.417, 0.125, −0.125) | 2.6952 | 2.9396 | 3.1497 | 4.2499 | 4.5375 | 4.5745 |
| (0.333, 0, 0) | 2.7241 | 2.9421 | 3.1485 | 4.2501 | 4.4789 | 4.5931 |
| (0.5, 0.25, 0) | 2.6687 | 2.9087 | 3.2035 | 4.3360 | 4.4893 | 4.6786 |
| (0.5, 0.125, 0.5) | 2.7012 | 2.9292 | 3.1009 | 4.2518 | 4.4429 | 4.6285 |
| (0.5, 0.125, 0) | 2.6987 | 2.9443 | 3.1700 | 4.2525 | 4.5041 | 4.5857 |
| (0.417, −0.125, 0.125) | 2.7127 | 2.9191 | 3.1622 | 4.2535 | 4.4693 | 4.6321 |
| (0.333, 0, 0.125) | 2.7324 | 2.9371 | 3.1437 | 4.2537 | 4.4651 | 4.6183 |
| (0.333, 0.125, 0.5) | 2.7344 | 2.9117 | 3.0874 | 4.2552 | 4.4746 | 4.7220 |
| (0.417, −0.125, 0.25) | 2.7129 | 2.9102 | 3.1374 | 4.2565 | 4.4736 | 4.6063 |
| (0.417, −0.125, 0) | 2.7132 | 2.9263 | 3.1699 | 4.2575 | 4.4823 | 4.6148 |
| (0.5, 0.125, 0.125) | 2.7011 | 2.9464 | 3.1628 | 4.2589 | 4.5157 | 4.5646 |
| (0.5, 0.5, 0.25) | 2.6384 | 2.8831 | 3.1958 | 4.4180 | 4.5375 | 4.7744 |
| (0.333, 0, 0.375) | 2.7532 | 2.9009 | 3.0883 | 4.2596 | 4.4548 | 4.6375 |
| (0.417, −0.125, 0.375) | 2.7141 | 2.9041 | 3.1115 | 4.2611 | 4.4700 | 4.5883 |
| (0.333, 0, 0.25) | 2.7440 | 2.9201 | 3.1174 | 4.2618 | 4.4621 | 4.6235 |
| (0.5, 0.125, 0.375) | 2.7036 | 2.9344 | 3.1130 | 4.2619 | 4.4544 | 4.6127 |
| (0.417, −0.125, 0.5) | 2.7172 | 2.9036 | 3.0984 | 4.2621 | 4.4593 | 4.6133 |
| (0.417, −0.125, −0.125) | 2.7158 | 2.9267 | 3.1554 | 4.2621 | 4.5153 | 4.5817 |
| (0.5, 0.125, 0.25) | 2.7036 | 2.9421 | 3.1388 | 4.2622 | 4.4984 | 4.5747 |
| (0.25, 0, −0.375) | 2.7421 | 2.9003 | 3.0569 | 4.2629 | 4.5082 | 4.6932 |
| (0.417, −0.125, −0.375) | 2.7198 | 2.9097 | 3.1047 | 4.2636 | 4.4810 | 4.6107 |
| (0.417, −0.125, −0.25) | 2.7190 | 2.9195 | 3.1281 | 4.2639 | 4.5281 | 4.5703 |
| (0.333, −0.25, 0) | 2.7187 | 2.8621 | 3.1909 | 4.3469 | 4.4525 | 4.7286 |
| (0.333, 0.25, 0) | 2.6797 | 2.9109 | 3.1889 | 4.3556 | 4.5090 | 4.6544 |
| (0.417, 0.125, 0) | 2.6956 | 2.9489 | 3.1686 | 4.2661 | 4.5162 | 4.5629 |
| (0.25, 0, 0.5) | 2.7650 | 2.8821 | 3.0503 | 4.2689 | 4.5034 | 4.6804 |
| (0.333, 0.5, −0.25) | 2.6790 | 2.8661 | 3.1858 | 4.4333 | 4.5732 | 4.7660 |
| (0.25, 0, −0.25) | 2.7261 | 2.9182 | 3.0801 | 4.2704 | 4.4981 | 4.6632 |
| (0.25, 0, 0) | 2.7322 | 2.9361 | 3.1223 | 4.2718 | 4.4750 | 4.6409 |
| (0.333, 0.125, −0.125) | 2.7007 | 2.9267 | 3.1439 | 4.2718 | 4.5178 | 4.6020 |
| (0.333, 0.5, 0.25) | 2.6823 | 2.8588 | 3.1816 | 4.3908 | 4.5897 | 4.7997 |
| (0.25, 0, −0.125) | 2.7230 | 2.9321 | 3.1076 | 4.2738 | 4.4813 | 4.6396 |
| (0.417, 0.125, 0.375) | 2.7113 | 2.9401 | 3.1114 | 4.2753 | 4.4416 | 4.6358 |
| (0.333, −0.125, 0) | 2.7302 | 2.9095 | 3.1605 | 4.2754 | 4.4680 | 4.6348 |
| (0.333, −0.125, 0.125) | 2.7362 | 2.8944 | 3.1544 | 4.2761 | 4.4558 | 4.6434 |
| (0.417, 0.125, 0.125) | 2.7009 | 2.9540 | 3.1656 | 4.2764 | 4.4883 | 4.5807 |
| (0.25, 0, 0.125) | 2.7491 | 2.9245 | 3.1136 | 4.2767 | 4.4822 | 4.6504 |
| (0.333, −0.125, 0.5) | 2.7500 | 2.8704 | 3.0840 | 4.2809 | 4.4967 | 4.6028 |
| (0.333, −0.125, −0.125) | 2.7294 | 2.9130 | 3.1426 | 4.2815 | 4.4990 | 4.6092 |
| (0.417, 0.125, 0.25) | 2.7073 | 2.9504 | 3.1410 | 4.2819 | 4.4665 | 4.6010 |
| (0.333, −0.125, −0.375) | 2.7435 | 2.8864 | 3.0879 | 4.2828 | 4.5095 | 4.6179 |
| (0.167, 0, 0) | 2.7378 | 2.9381 | 3.0780 | 4.2832 | 4.5086 | 4.6795 |
| (0.167, 0.5, 0) | 2.7206 | 2.8558 | 3.1700 | 4.3404 | 4.6901 | 4.8310 |
| (0.333, −0.125, −0.25) | 2.7349 | 2.9036 | 3.1120 | 4.2850 | 4.5258 | 4.5974 |
| (0.333, −0.125, 0.25) | 2.7442 | 2.8759 | 3.1292 | 4.2875 | 4.4618 | 4.6108 |
| (0.333, −0.125, 0.375) | 2.7501 | 2.8656 | 3.1008 | 4.2884 | 4.4859 | 4.5788 |
| (0.5, 0.25, 0.25) | 2.6794 | 2.9202 | 3.1658 | 4.3560 | 4.5107 | 4.6162 |
| (0.25, 0, 0.375) | 2.7784 | 2.8774 | 3.0624 | 4.2898 | 4.4905 | 4.6495 |
| (0.25, 0, 0.25) | 2.7683 | 2.8989 | 3.0877 | 4.2914 | 4.4878 | 4.6445 |
| (0.333, 0.125, 0) | 2.7038 | 2.9402 | 3.1614 | 4.2914 | 4.4788 | 4.6094 |
| (0, 0, 0) | 2.7448 | 2.9280 | 3.0241 | 4.2918 | 4.5918 | 4.7165 |
| (0.167, 0.5, −0.25) | 2.7309 | 2.8872 | 3.1616 | 4.4005 | 4.5962 | 4.7626 |
| (0.25, −0.125, 0) | 2.7415 | 2.9083 | 3.1326 | 4.2941 | 4.4772 | 4.6461 |
| (0.333, 0.125, 0.375) | 2.7351 | 2.9253 | 3.1005 | 4.2956 | 4.4479 | 4.6899 |
| (0.5, 0.25, −0.25) | 2.6734 | 2.9041 | 3.1573 | 4.3168 | 4.4952 | 4.6530 |
| (0.333, 0.125, 0.125) | 2.7139 | 2.9476 | 3.1561 | 4.3035 | 4.4598 | 4.6340 |
| (0.333, −0.25, 0.25) | 2.7257 | 2.8387 | 3.1560 | 4.3777 | 4.4208 | 4.6818 |
| (0.25, −0.125, 0.125) | 2.7561 | 2.8825 | 3.1249 | 4.3009 | 4.4714 | 4.6455 |
| (0.25, −0.125, −0.125) | 2.7320 | 2.9205 | 3.1177 | 4.3043 | 4.4869 | 4.6405 |
| (0.333, 0.25, 0.25) | 2.7021 | 2.9330 | 3.1504 | 4.3858 | 4.4910 | 4.6763 |
| (0.333, 0.25, −0.25) | 2.6834 | 2.9013 | 3.1502 | 4.3121 | 4.5696 | 4.6492 |
| (0.167, 0, 0.5) | 2.7412 | 2.9086 | 3.0238 | 4.3074 | 4.5421 | 4.6765 |
| (0.167, 0, −0.25) | 2.7162 | 2.9342 | 3.0500 | 4.3081 | 4.4821 | 4.7292 |
| (0.25, −0.125, 0.5) | 2.7550 | 2.8751 | 3.0589 | 4.3083 | 4.5380 | 4.5966 |
| (0.167, 0.5, 0.25) | 2.7133 | 2.8736 | 3.1452 | 4.3700 | 4.6763 | 4.8462 |
| (0.333, −0.25, −0.25) | 2.7232 | 2.8768 | 3.1443 | 4.3733 | 4.5153 | 4.6712 |
| (0.5, 0.5, 0.5) | 2.6423 | 2.8986 | 3.1442 | 4.4234 | 4.5419 | 4.7012 |
| (0.333, 0.125, 0.25) | 2.7260 | 2.9418 | 3.1294 | 4.3119 | 4.4502 | 4.6574 |
| (0.25, −0.125, −0.375) | 2.7401 | 2.8997 | 3.0640 | 4.3133 | 4.5154 | 4.6457 |
| (0, 0.5, 0.5) | 2.7520 | 2.9272 | 3.1400 | 4.3306 | 4.6352 | 4.7333 |
| (0.25, −0.125, −0.25) | 2.7314 | 2.9166 | 3.0887 | 4.3151 | 4.5000 | 4.6472 |
| (0.167, 0, 0.25) | 2.7671 | 2.9008 | 3.0486 | 4.3152 | 4.5370 | 4.6578 |
| (0.333, 0.25, 0.5) | 2.7073 | 2.9171 | 3.1126 | 4.3172 | 4.5268 | 4.6998 |
| (0.333, 0.5, 0.5) | 2.6925 | 2.8801 | 3.1373 | 4.4128 | 4.6155 | 4.7154 |
| (0, 0.5, 0.25) | 2.7320 | 2.9084 | 3.1368 | 4.3595 | 4.6580 | 4.8195 |
| (0.25, −0.125, 0.375) | 2.7693 | 2.8541 | 3.0745 | 4.3189 | 4.5143 | 4.5811 |
| (0.167, 0.5, 0.5) | 2.7286 | 2.9038 | 3.1355 | 4.3744 | 4.6561 | 4.7374 |
| (0, 0.5, 0) | 2.7115 | 2.8829 | 3.1346 | 4.3561 | 4.7392 | 4.8488 |
| (0.25, −0.125, 0.25) | 2.7697 | 2.8568 | 3.1008 | 4.3211 | 4.4735 | 4.6186 |
| (0.167, 0.25, 0) | 2.7056 | 2.9031 | 3.1305 | 4.3481 | 4.5525 | 4.7732 |
| (0.167, 0.25, −0.25) | 2.7091 | 2.8957 | 3.1283 | 4.3578 | 4.5335 | 4.6983 |
| (0.5, 0.25, 0.5) | 2.6815 | 2.9137 | 3.1203 | 4.3312 | 4.4858 | 4.6186 |
| (0.167, −0.25, 0) | 2.7392 | 2.8873 | 3.1225 | 4.3519 | 4.5162 | 4.7325 |
| (0, 0, 0.25) | 2.7281 | 2.9427 | 2.9999 | 4.3411 | 4.5470 | 4.7219 |
| (0.167, 0.25, 0.25) | 2.7248 | 2.9161 | 3.1110 | 4.3859 | 4.5655 | 4.8263 |
| (0.333, −0.25, 0.5) | 2.7329 | 2.8525 | 3.1108 | 4.3497 | 4.5391 | 4.6180 |
| (0.167, 0.25, 0.5) | 2.7341 | 2.9046 | 3.1094 | 4.3500 | 4.5762 | 4.7406 |
| (0.167, −0.25, 0.5) | 2.7253 | 2.9106 | 3.0720 | 4.3543 | 4.5945 | 4.6633 |
| (0.167, −0.25, 0.25) | 2.7306 | 2.8698 | 3.1003 | 4.4087 | 4.4608 | 4.7268 |
| (0.167, −0.25, −0.25) | 2.7293 | 2.9298 | 3.0944 | 4.3715 | 4.5344 | 4.7292 |
| (0, 0, 0.5) | 2.7134 | 2.9526 | 2.9851 | 4.3622 | 4.5810 | 4.6574 |
| (0, 0.25, 0.5) | 2.7368 | 2.9265 | 3.0802 | 4.3728 | 4.6013 | 4.6718 |
| (0, 0.25, 0.25) | 2.7475 | 2.9210 | 3.0815 | 4.3875 | 4.5893 | 4.7908 |
| (0, 0.25, 0) | 2.7204 | 2.9048 | 3.0796 | 4.3777 | 4.5834 | 4.7773 |
| (0, 0.25, −0.25) | 2.7118 | 2.9164 | 3.0780 | 4.4301 | 4.4873 | 4.7322 |

BoltzTraP2 returned 3.2455 eV for the valence band's top and 4.2094 eV for the conduction band's bottom. Their difference is a gap of 0.964 eV, against 1.011 eV in the run that relaxed the cell, which had rVV10 and other settings. A semilocal gap is too narrow, and a hybrid functional widens it by mixing in exact exchange. In separate runs in our DFT code, the dielectric-dependent hybrid of r²SCAN made this state's gap 0.565 eV wider than r²SCAN did, so for transport the two sides were moved that much further apart. That matters only for carriers that heat excites across it, and leaves the masses as they are.

A series can swing between its points, so 40 further k-points beside the edges were calculated and kept out of the fit:

| k | V1 calculated | V1 fitted | C1 calculated | C1 fitted |
| --- | --- | --- | --- | --- |
| (0.326, 0.007, 0.482) | 3.0720 | 3.0720 | 4.2438 | 4.2439 |
| (0.352, −0.039, 0.487) | 3.0783 | 3.0783 | 4.2433 | 4.2426 |
| (0.286, −0.024, −0.452) | 3.0593 | 3.0594 | 4.2547 | 4.2546 |
| (0.371, −0.102, −0.412) | 3.0889 | 3.0890 | 4.2586 | 4.2585 |
| (0.326, 0.007, −0.268) | 3.0933 | 3.0934 | 4.2360 | 4.2360 |
| (0.352, −0.039, −0.263) | 3.0999 | 3.0999 | 4.2381 | 4.2384 |
| (0.286, −0.024, −0.202) | 3.1003 | 3.1006 | 4.2614 | 4.2620 |
| (0.371, −0.102, −0.162) | 3.1365 | 3.1365 | 4.2601 | 4.2598 |
| (0.326, −0.493, −0.018) | 3.2261 | 3.2259 | 4.3688 | 4.3689 |
| (0.352, 0.461, −0.013) | 3.2299 | 3.2304 | 4.3777 | 4.3708 |
| (0.286, 0.476, 0.048) | 3.2110 | 3.2108 | 4.3509 | 4.3554 |
| (0.371, 0.398, 0.088) | 3.2201 | 3.2193 | 4.3840 | 4.3866 |
| (0.326, −0.243, −0.018) | 3.1865 | 3.1864 | 4.3454 | 4.3447 |
| (0.352, −0.289, −0.013) | 3.2043 | 3.2042 | 4.3657 | 4.3658 |
| (0.286, −0.274, 0.048) | 3.1832 | 3.1817 | 4.3482 | 4.3598 |
| (0.371, −0.352, 0.088) | 3.2160 | 3.2151 | 4.3658 | 4.3795 |
| (0.493, 0.007, −0.018) | 3.1548 | 3.1548 | 4.2181 | 4.2180 |
| (−0.481, −0.039, −0.013) | 3.1569 | 3.1569 | 4.2228 | 4.2225 |
| (0.453, −0.024, 0.048) | 3.1561 | 3.1561 | 4.2215 | 4.2214 |
| (−0.462, −0.102, 0.088) | 3.1552 | 3.1553 | 4.2375 | 4.2372 |
| (0.493, 0.007, 0.232) | 3.1273 | 3.1273 | 4.2152 | 4.2152 |
| (−0.481, −0.039, 0.237) | 3.1223 | 3.1224 | 4.2116 | 4.2111 |
| (0.453, −0.024, 0.298) | 3.1168 | 3.1169 | 4.2221 | 4.2215 |
| (−0.462, −0.102, 0.338) | 3.1062 | 3.1062 | 4.2231 | 4.2229 |
| (0.493, 0.007, 0.482) | 3.0924 | 3.0924 | 4.2195 | 4.2194 |
| (−0.481, −0.039, 0.487) | 3.0925 | 3.0924 | 4.2213 | 4.2212 |
| (0.453, −0.024, −0.452) | 3.0912 | 3.0912 | 4.2204 | 4.2204 |
| (−0.462, −0.102, −0.412) | 3.1045 | 3.1044 | 4.2511 | 4.2512 |
| (0.493, 0.257, −0.018) | 3.2044 | 3.2045 | 4.3392 | 4.3383 |
| (−0.481, 0.211, −0.013) | 3.1922 | 3.1923 | 4.3061 | 4.3076 |
| (0.453, 0.226, 0.048) | 3.1955 | 3.1952 | 4.3293 | 4.3306 |
| (−0.462, 0.148, 0.088) | 3.1705 | 3.1705 | 4.2703 | 4.2710 |
| (0.493, −0.493, −0.018) | 3.2453 | 3.2452 | 4.3972 | 4.3972 |
| (−0.481, 0.461, −0.013) | 3.2441 | 3.2440 | 4.3955 | 4.3954 |
| (0.453, 0.476, 0.048) | 3.2419 | 3.2414 | 4.3937 | 4.3945 |
| (−0.462, 0.398, 0.088) | 3.2308 | 3.2300 | 4.4091 | 4.4062 |
| (0.493, −0.493, 0.232) | 3.2014 | 3.2013 | 4.4143 | 4.4143 |
| (−0.481, 0.461, 0.237) | 3.1991 | 3.1989 | 4.4234 | 4.4253 |
| (0.453, 0.476, 0.298) | 3.1805 | 3.1796 | 4.4208 | 4.4180 |
| (−0.462, 0.398, 0.338) | 3.1641 | 3.1637 | 4.4248 | 4.4248 |

Over all the bands, weighted by how near each level is to its edge, the root mean square miss is 1.8 meV. The series overshoots the calculated edges by 4 meV at most.

### Valleys and band edges

A valley is a minimum of a band's distance from the gap. Minima with a barrier of under 15 meV between them count as one valley, which is placed at a point of symmetry if it holds one, and its depth is that of its lowest point. These lie within 0.3 eV of their edge. Copies are those that symmetry makes, less any that are joined in that way, and more copies or bands hold more carriers at the same energy.

| Carriers | k | Depth (eV) | Copies | Bands |
| --- | --- | --- | --- | --- |
| holes | (0.5, 0.5, 0) | 0.000 | 1 | 1 |
| holes | (0.5, 0, 0) | 0.285 | 1 | 1 |
| electrons | (0.5, 0, 0) | 0.000 | 1 | 1 |
| electrons | (0, 0.5, 0.5) | 0.121 | 1 | 1 |
| electrons | (0.333, −0.25, 0.222) | 0.207 | 2 | 1 |
| electrons | (0.5, 0, 0.5) | 0.213 | 1 | 1 |

The highest valence band is 0.26 eV wide among the calculated points, and the lowest conduction band 0.22 eV.

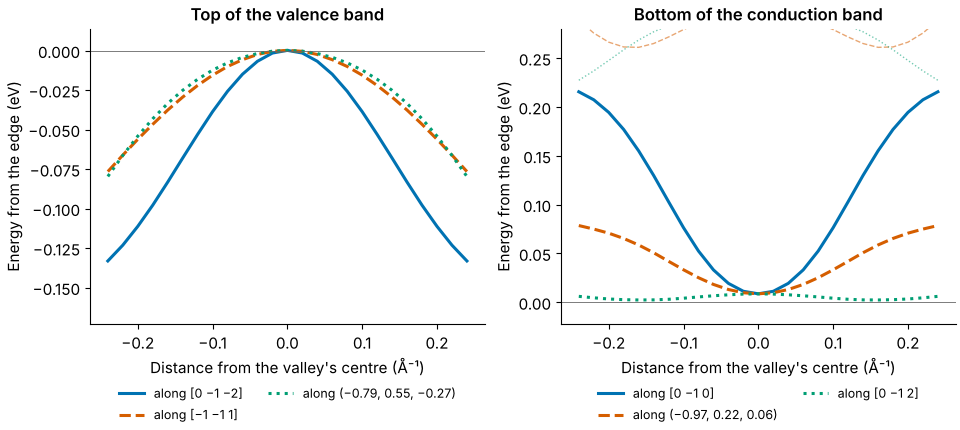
The interpolated bands of K7Na7Tl7Ag7Hg8O18 (F1-12) near each edge, in r²SCAN, along the three principal axes of that side's conductivity. Thick lines are the band at the edge, and thin ones any of the next three that come into view. The two panels have their own scales.

The band at the holes' edge, in eV from that edge, through k = (0.5, 0.5, 0):

| Distance (Å⁻¹) | Along [0 −1 −2] | Along [−1 −1 1] | Along (−0.79, 0.55, −0.27) |
| --- | --- | --- | --- |
| −0.24 | −0.1332 | −0.0766 | −0.0797 |
| −0.22 | −0.1232 | −0.0662 | −0.0664 |
| −0.20 | −0.1113 | −0.0562 | −0.0542 |
| −0.18 | −0.0979 | −0.0467 | −0.0432 |
| −0.16 | −0.0833 | −0.0377 | −0.0335 |
| −0.14 | −0.0681 | −0.0295 | −0.0252 |
| −0.12 | −0.0531 | −0.0221 | −0.0182 |
| −0.10 | −0.0387 | −0.0156 | −0.0124 |
| −0.08 | −0.0258 | −0.0101 | −0.0078 |
| −0.06 | −0.0150 | −0.0058 | −0.0043 |
| −0.04 | −0.0068 | −0.0025 | −0.0019 |
| −0.02 | −0.0016 | −0.0005 | −0.0004 |
| 0.00 | 0.0001 | 0.0001 | 0.0001 |
| 0.02 | −0.0016 | −0.0005 | −0.0004 |
| 0.04 | −0.0068 | −0.0025 | −0.0019 |
| 0.06 | −0.0150 | −0.0058 | −0.0043 |
| 0.08 | −0.0258 | −0.0101 | −0.0078 |
| 0.10 | −0.0387 | −0.0156 | −0.0124 |
| 0.12 | −0.0531 | −0.0221 | −0.0182 |
| 0.14 | −0.0681 | −0.0295 | −0.0252 |
| 0.16 | −0.0833 | −0.0377 | −0.0335 |
| 0.18 | −0.0979 | −0.0467 | −0.0432 |
| 0.20 | −0.1113 | −0.0562 | −0.0542 |
| 0.22 | −0.1232 | −0.0662 | −0.0664 |
| 0.24 | −0.1332 | −0.0766 | −0.0797 |

Its rise is its mean move away from the gap at ±0.04 Å⁻¹, and a parabola has m/mₑ = 3.81 eV Å² × k² over that rise. These masses are the fitted series' at this one point, and the next section's average over all the warm carriers.

| Along | Rise (meV) | Mass (mₑ) |
| --- | --- | --- |
| [0 −1 −2] | 6.90 | 0.88 |
| [−1 −1 1] | 2.60 | 2.3 |
| (−0.79, 0.55, −0.27) | 2.00 | 3.0 |

The band at the electrons' edge, in eV from that edge, through k = (0.5, 0, 0):

| Distance (Å⁻¹) | Along [0 −1 0] | Along (−0.97, 0.22, 0.06) | Along [0 −1 2] |
| --- | --- | --- | --- |
| −0.24 | 0.2155 | 0.0785 | 0.0060 |
| −0.22 | 0.2073 | 0.0749 | 0.0045 |
| −0.20 | 0.1944 | 0.0707 | 0.0033 |
| −0.18 | 0.1769 | 0.0653 | 0.0026 |
| −0.16 | 0.1550 | 0.0586 | 0.0023 |
| −0.14 | 0.1299 | 0.0507 | 0.0024 |
| −0.12 | 0.1029 | 0.0419 | 0.0030 |
| −0.10 | 0.0763 | 0.0332 | 0.0041 |
| −0.08 | 0.0524 | 0.0251 | 0.0054 |
| −0.06 | 0.0331 | 0.0182 | 0.0066 |
| −0.04 | 0.0193 | 0.0130 | 0.0076 |
| −0.02 | 0.0112 | 0.0097 | 0.0083 |
| 0.00 | 0.0086 | 0.0086 | 0.0086 |
| 0.02 | 0.0112 | 0.0097 | 0.0083 |
| 0.04 | 0.0193 | 0.0130 | 0.0076 |
| 0.06 | 0.0331 | 0.0182 | 0.0066 |
| 0.08 | 0.0524 | 0.0251 | 0.0054 |
| 0.10 | 0.0763 | 0.0332 | 0.0041 |
| 0.12 | 0.1029 | 0.0419 | 0.0030 |
| 0.14 | 0.1299 | 0.0507 | 0.0024 |
| 0.16 | 0.1550 | 0.0586 | 0.0023 |
| 0.18 | 0.1769 | 0.0653 | 0.0026 |
| 0.20 | 0.1944 | 0.0707 | 0.0033 |
| 0.22 | 0.2073 | 0.0749 | 0.0045 |
| 0.24 | 0.2155 | 0.0785 | 0.0060 |

Its rises and masses are found in the same way.

| Along | Rise (meV) | Mass (mₑ) |
| --- | --- | --- |
| [0 −1 0] | 10.70 | 0.57 |
| (−0.97, 0.22, 0.06) | 4.40 | 1.4 |
| [0 −1 2] | −1.00 | bends towards the gap |

### Effective masses

The mass that counts for conduction averages over every valley and band that the carriers occupy. With one time τ between collisions, σ = ne²τ/m, so the calculated σ/τ and n give the tensor 1/m without any knowledge of τ.

For holes at 300 K, BoltzTraP2 returned these densities and conductivities, with σ/τ in 10¹⁶ S/(m s):

| Fermi level into the band (eV) | Holes per cm³ | xx | xy | xz | yy | yz | zz |
| --- | --- | --- | --- | --- | --- | --- | --- |
| −0.230 | 1.21×10¹⁶ | 0.0097 | 0.0020 | 0.0017 | 0.0142 | 0.0050 | 0.0141 |
| −0.210 | 2.61×10¹⁶ | 0.0210 | 0.0042 | 0.0036 | 0.0308 | 0.0108 | 0.0306 |
| −0.190 | 5.67×10¹⁶ | 0.0455 | 0.0092 | 0.0079 | 0.0667 | 0.0234 | 0.0664 |
| −0.170 | 1.23×10¹⁷ | 0.0987 | 0.0199 | 0.0171 | 0.1444 | 0.0508 | 0.1439 |
| −0.150 | 2.66×10¹⁷ | 0.2138 | 0.0431 | 0.0370 | 0.3129 | 0.1101 | 0.3118 |
| −0.130 | 5.76×10¹⁷ | 0.4629 | 0.0933 | 0.0802 | 0.6773 | 0.2382 | 0.6748 |
| −0.110 | 1.25×10¹⁸ | 1.0007 | 0.2015 | 0.1731 | 1.4638 | 0.5145 | 1.4578 |
| −0.090 | 2.69×10¹⁸ | 2.1566 | 0.4334 | 0.3722 | 3.1524 | 1.1070 | 3.1375 |
| −0.070 | 5.77×10¹⁸ | 4.6178 | 0.9238 | 0.7928 | 6.7396 | 2.3621 | 6.6980 |
| −0.050 | 1.22×10¹⁹ | 9.7569 | 1.9337 | 1.6574 | 14.1950 | 4.9545 | 14.0644 |
| −0.030 | 2.54×10¹⁹ | 20.0887 | 3.9090 | 3.3402 | 29.0479 | 10.0523 | 28.5980 |
| −0.010 | 5.09×10¹⁹ | 39.5223 | 7.4451 | 6.3151 | 56.5397 | 19.2410 | 54.9563 |
| +0.010 | 9.64×10¹⁹ | 72.5749 | 13.0223 | 10.8464 | 102.1860 | 33.7208 | 96.9282 |

Between those rows, the 1.0×10¹⁷ holes per cm³ of a net doping of 10¹⁷ have this σ/τ, in the same unit:

```
    0.0804     0.0162     0.0139
    0.0162     0.1176     0.0414
    0.0139     0.0414     0.1172
```

Dividing by ne²/mₑ = 0.2818, also in that unit, gives 1/m in 1/mₑ:

```
    0.285     0.058     0.049
    0.058     0.417     0.147
    0.049     0.147     0.416
```

Its principal masses are 1.7 along [0 1 2], 3.7 along [−1 −1 1] and 3.8 along (0.79, −0.55, 0.27). The conductivity mass of grains side by side is their harmonic mean, 2.68 mₑ. The Fermi level lies 0.175 eV from the edge, inside the gap, where one parabolic band of free electrons would hold 2.85×10¹⁶ per cm³. The density-of-states mass is therefore (1.00×10¹⁷/2.85×10¹⁶)^(2/3) = 2.31 mₑ.

With four different tenths of the k-points left out of the fit, though never the two at the edges, the conductivity mass is 2.690, 2.694, 2.687 and 2.694. Its largest change, 0.012 mₑ, is taken as the error from the sampling.

For electrons at 300 K, BoltzTraP2 returned these densities and conductivities, with σ/τ in 10¹⁶ S/(m s):

| Fermi level into the band (eV) | Electrons per cm³ | xx | xy | xz | yy | yz | zz |
| --- | --- | --- | --- | --- | --- | --- | --- |
| −0.229 | 1.32×10¹⁶ | 0.0184 | 0.0087 | −0.0003 | 0.0554 | 0.0018 | 0.0038 |
| −0.209 | 2.86×10¹⁶ | 0.0400 | 0.0189 | −0.0007 | 0.1200 | 0.0039 | 0.0083 |
| −0.189 | 6.20×10¹⁶ | 0.0866 | 0.0410 | −0.0016 | 0.2601 | 0.0085 | 0.0179 |
| −0.169 | 1.34×10¹⁷ | 0.1876 | 0.0889 | −0.0034 | 0.5636 | 0.0184 | 0.0388 |
| −0.149 | 2.91×10¹⁷ | 0.4064 | 0.1925 | −0.0073 | 1.2207 | 0.0399 | 0.0840 |
| −0.129 | 6.30×10¹⁷ | 0.8793 | 0.4166 | −0.0158 | 2.6416 | 0.0864 | 0.1818 |
| −0.109 | 1.36×10¹⁸ | 1.8985 | 0.8999 | −0.0339 | 5.7058 | 0.1864 | 0.3926 |
| −0.089 | 2.93×10¹⁸ | 4.0809 | 1.9362 | −0.0719 | 12.2739 | 0.4002 | 0.8442 |
| −0.069 | 6.27×10¹⁸ | 8.6893 | 4.1306 | −0.1486 | 26.1766 | 0.8502 | 1.7989 |
| −0.049 | 1.32×10¹⁹ | 18.1473 | 8.6617 | −0.2915 | 54.8543 | 1.7679 | 3.7641 |
| −0.029 | 2.69×10¹⁹ | 36.5132 | 17.5720 | −0.5125 | 111.1300 | 3.5286 | 7.6107 |
| −0.009 | 5.23×10¹⁹ | 68.8674 | 33.6698 | −0.7189 | 212.3620 | 6.5697 | 14.5376 |
| +0.011 | 9.46×10¹⁹ | 118.0510 | 59.3251 | −0.5642 | 372.4020 | 11.0684 | 25.6946 |

Between those rows, the 1.0×10¹⁷ electrons per cm³ of a net doping of 10¹⁷ have this σ/τ, in the same unit:

```
    0.1396     0.0661    -0.0025
    0.0661     0.4192     0.0137
   -0.0025     0.0137     0.0289
```

Dividing by ne²/mₑ = 0.2818, also in that unit, gives 1/m in 1/mₑ:

```
    0.495     0.235    -0.009
    0.235     1.488     0.049
   -0.009     0.049     0.102
```

Its principal masses are 0.65 along [0 1 0], 2.3 along (0.97, −0.22, −0.06) and 10 along [0 −1 2]. The conductivity mass of grains side by side is their harmonic mean, 1.44 mₑ. The Fermi level lies 0.177 eV from the edge, inside the gap, where one parabolic band of free electrons would hold 2.71×10¹⁶ per cm³. The density-of-states mass is therefore (1.00×10¹⁷/2.71×10¹⁶)^(2/3) = 2.39 mₑ.

With four different tenths of the k-points left out of the fit, though never the two at the edges, the conductivity mass is 1.440, 1.436, 1.443 and 1.432. Its largest change, 0.0064 mₑ, is taken as the error from the sampling. BoltzTraP2's four fits and sums, for both carriers, took 9 s on 4 CPUs (AMD EPYC).

Hotter carriers reach further from the edge, where a band is no longer a parabola and other valleys begin:

| Carriers | T (K) | Lightest | Middle | Heaviest | Conductivity mass | Density-of-states mass |
| --- | --- | --- | --- | --- | --- | --- |
| holes | 300 | 1.72 | 3.65 | 3.81 | 2.68 | 2.31 |
| holes | 600 | 3.09 | 5.68 | 6.37 | 4.57 | 2.57 |
| holes | 900 | 4.50 | 7.85 | 9.66 | 6.62 | 2.53 |
| electrons | 300 | 0.649 | 2.25 | 10.0 | 1.44 | 2.39 |
| electrons | 600 | 1.02 | 3.94 | 11.5 | 2.27 | 2.37 |
| electrons | 900 | 1.54 | 5.85 | 13.1 | 3.34 | 2.37 |

### The undoped crystal

A band holds carriers as N = 2(m kT/2πħ²)^(3/2) levels at its edge would, with m the density-of-states mass above. Heat then excites nᵢ = √(N_c N_v) exp(−E_g/2kT) of each kind. The gap is 0.964 + 0.565 = 1.529 eV, with the correction from the dielectric-dependent hybrid of r²SCAN, and is kept at its value for atoms at rest. Hybrids differ in how much exact exchange they mix in, and so in the gap. In the calculation of this polymorph's optics, HSE06 widens it by 1.296 − 0.993 = 0.303 eV. That would multiply nᵢ at 300 K by exp((0.565 − 0.303) eV/2kT), which is about 160, and shows how uncertain nᵢ is.

| T (K) | N_c (per cm³) | N_v (per cm³) | E_g/2kT | nᵢ (per cm³) | Fermi level above the valence top (eV) |
| --- | --- | --- | --- | --- | --- |
| 300 | 9.27×10¹⁹ | 8.82×10¹⁹ | 29.57 | 1.30×10⁷ | 0.764 |
| 600 | 2.59×10²⁰ | 2.92×10²⁰ | 14.79 | 1.04×10¹⁴ | 0.768 |
| 900 | 4.75×10²⁰ | 5.25×10²⁰ | 9.86 | 2.62×10¹⁶ | 0.768 |

### The Hall effect

With one kind of carrier alone, a Hall measurement gives n/r in place of the carriers' density n. With one time between collisions, the factor r is 1 for a single parabolic band, and departs from it where bands are warped or where light and heavy carriers conduct together. The sums were taken on a mesh of 55×49×45. For each carrier, S is the sum of v²(−∂f/∂E) along an axis, in 1/mₑ, and A is that of the slopes times the band's curvature in the plane of two axes, in 1/mₑ². For a field along axis 3, r₃ = A₁₂/(S₁S₂), and likewise for the others. None is given where the carriers would have to move along an axis with a mass over 3, since they would hop. A time that changes with energy would raise r. The fit and these sums took 5 s on 16 CPUs (AMD EPYC).

For electrons, axes 1, 2 and 3 lie along [0 −1 0], (−0.97, 0.22, 0.06) and [0 −1 2].

| T (K) | Per cm³ | S₁ | S₂ | S₃ | A₂₃ | A₁₃ | A₁₂ | r₃ |
| --- | --- | --- | --- | --- | --- | --- | --- | --- |
| 300 | 10¹⁷ | 1.542 | 0.4437 | 0.09986 | 0.01899 | 0.1075 | 0.7053 | 1.03 |
| 300 | 10¹⁹ | 1.533 | 0.4386 | 0.09915 | 0.01821 | 0.1046 | 0.6941 | 1.03 |
| 300 | 10²⁰ | 1.442 | 0.3909 | 0.09475 | 0.01200 | 0.08197 | 0.5891 | 1.05 |
| 600 | 10¹⁷ | 0.9782 | 0.2537 | 0.08694 | 0.002909 | 0.04182 | 0.3310 | 1.33 |
| 600 | 10¹⁹ | 0.9705 | 0.2511 | 0.08676 | 0.002691 | 0.04093 | 0.3259 | 1.34 |
| 600 | 10²⁰ | 0.9013 | 0.2287 | 0.08528 | 9.013×10⁻⁴ | 0.03348 | 0.2821 | 1.37 |
| 900 | 10¹⁷ | 0.6497 | 0.1708 | 0.07647 | −0.001068 | 0.02687 | 0.1811 | 1.63 |
| 900 | 10¹⁹ | 0.6454 | 0.1696 | 0.07635 | −0.001136 | 0.02659 | 0.1789 | 1.63 |
| 900 | 10²⁰ | 0.6072 | 0.1594 | 0.07526 | −0.001695 | 0.02434 | 0.1603 | 1.66 |

### Limits

A mass's error bar is its largest change when a tenth of the k-points is left out of the fit. That covers the sampling alone, and not the functional or the model. Along [−1 −1 1] and (0.79, −0.55, 0.27) the holes' mass is over 3, so their motion that way would be by hopping, and band transport's values along it aren't to be believed. Along [0 −1 2] the electrons' mass is over 3, so their motion that way would be by hopping, and band transport's values along it aren't to be believed. Spin–orbit coupling is left out of F1-12, though heavy elements make up much of a band edge in the run that relaxed the cell, so that side's mass is uncertain. No Boltzmann mobility is given. It would need the static permittivity and the elastic constants of this cell from DFT. Whether the crystal can be doped is a question for its defects.

## Thermoelectric transport in K7Na7Tl7Ag7Hg8O18 (F1-12)

The bands are VASP's, in r²SCAN, with a Hubbard U where the polymorph has one.

The values are those of state F1-12, which stands for the polymorph. The bands, and any rates of scattering, are those of the calculation of the carriers.

### From the bands alone

The Seebeck coefficient S is the mean entropy that a carrier takes with it, over its charge. It depends on how the time between collisions changes with energy, and not on its size, so with few carriers, all of one kind, the bands nearly settle it. Rigid bands are filled to each doping. Two simple models show how much it hangs on the scattering: one time for all carriers, and a rate in proportion to the density of states, as sound waves give. σ/τ is the conductivity for each second of that one time. A mean S is tr(σS)/tr σ, in which each direction counts by its conductivity, so off-diagonal terms can put it outside the three entries shown. The second model's rate can turn the sign of S, which is that model's doing and no prediction. Where heat excites about as many carriers as the doping gives, electrons and holes cancel in S, which then hangs on the gap and on the ratio of their times.

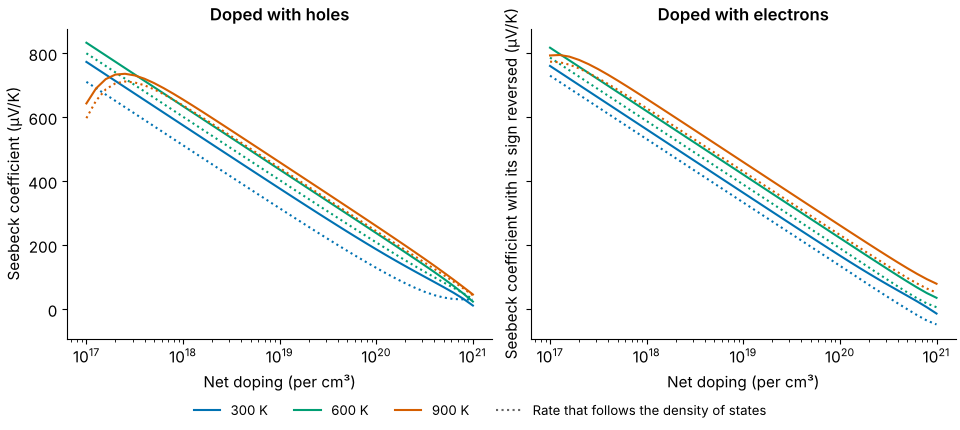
The Seebeck coefficient of K7Na7Tl7Ag7Hg8O18 (F1-12) from its bands alone, for grains side by side. Solid lines give every carrier the same time between collisions, and dotted ones a rate of scattering in proportion to the density of states.

With holes, BoltzTraP2's sums give the following, with S in μV/K:

| T (K) | Net doping per cm³ | Fermi level into the band (eV) | S xx | S yy | S zz | Mean S | Mean S in the second model | σ/τ (S/(m s)) |
| --- | --- | --- | --- | --- | --- | --- | --- | --- |
| 300 | 10¹⁷ | −0.175 | +791 | +784 | +756 | +773 | +711 | 1.05×10¹⁵ |
| 300 | 3×10¹⁷ | −0.147 | +697 | +689 | +662 | +679 | +616 | 3.15×10¹⁵ |
| 300 | 10¹⁸ | −0.116 | +593 | +586 | +558 | +575 | +513 | 1.05×10¹⁶ |
| 300 | 3×10¹⁸ | −0.087 | +499 | +491 | +463 | +481 | +418 | 3.14×10¹⁶ |
| 300 | 10¹⁹ | −0.055 | +395 | +388 | +360 | +378 | +316 | 1.04×10¹⁷ |
| 300 | 3×10¹⁹ | −0.025 | +302 | +296 | +267 | +285 | +224 | 3.04×10¹⁷ |
| 300 | 10²⁰ | +0.011 | +204 | +201 | +166 | +187 | +129 | 9.35×10¹⁷ |
| 300 | 3×10²⁰ | +0.053 | +120 | +124 | +76 | +105 | +57 | 2.28×10¹⁸ |
| 300 | 10²¹ | +0.122 | +22 | +31 | −45 | +12 | +30 | 4.23×10¹⁸ |
| 600 | 10¹⁷ | −0.413 | +847 | +848 | +807 | +833 | +800 | 6.17×10¹⁴ |
| 600 | 3×10¹⁷ | −0.356 | +752 | +753 | +713 | +739 | +706 | 1.85×10¹⁵ |
| 600 | 10¹⁸ | −0.293 | +648 | +649 | +609 | +635 | +602 | 6.17×10¹⁵ |
| 600 | 3×10¹⁸ | −0.237 | +554 | +555 | +514 | +540 | +507 | 1.85×10¹⁶ |
| 600 | 10¹⁹ | −0.174 | +450 | +451 | +410 | +437 | +404 | 6.13×10¹⁶ |
| 600 | 3×10¹⁹ | −0.116 | +355 | +356 | +315 | +342 | +310 | 1.81×10¹⁷ |
| 600 | 10²⁰ | −0.050 | +251 | +253 | +210 | +238 | +209 | 5.75×10¹⁷ |
| 600 | 3×10²⁰ | +0.017 | +155 | +157 | +110 | +142 | +121 | 1.50×10¹⁸ |
| 600 | 10²¹ | +0.120 | +37 | +35 | −19 | +24 | +32 | 3.05×10¹⁸ |
| 900 | 10¹⁷ | −0.660 | +718 | +522 | +753 | +644 | +598 | 5.07×10¹⁴ |
| 900 | 3×10¹⁷ | −0.579 | +754 | +722 | +727 | +733 | +711 | 1.31×10¹⁵ |
| 900 | 10¹⁸ | −0.486 | +669 | +664 | +632 | +656 | +637 | 4.26×10¹⁵ |
| 900 | 3×10¹⁸ | −0.400 | +576 | +574 | +539 | +563 | +545 | 1.28×10¹⁶ |
| 900 | 10¹⁹ | −0.307 | +472 | +470 | +435 | +460 | +442 | 4.23×10¹⁶ |
| 900 | 3×10¹⁹ | −0.220 | +377 | +375 | +340 | +365 | +348 | 1.26×10¹⁷ |
| 900 | 10²⁰ | −0.123 | +273 | +270 | +234 | +260 | +244 | 4.03×10¹⁷ |
| 900 | 3×10²⁰ | −0.028 | +175 | +172 | +134 | +162 | +150 | 1.08×10¹⁸ |
| 900 | 10²¹ | +0.108 | +62 | +52 | +14 | +46 | +44 | 2.37×10¹⁸ |

With four different tenths of the k-points left out of the fit, the mean S at 300 K and 10¹⁹ holes per cm³ is +376.9, +377.9, +377.3 and +377.6.

With electrons, BoltzTraP2's sums give the following, with S in μV/K:

| T (K) | Net doping per cm³ | Fermi level into the band (eV) | S xx | S yy | S zz | Mean S | Mean S in the second model | σ/τ (S/(m s)) |
| --- | --- | --- | --- | --- | --- | --- | --- | --- |
| 300 | 10¹⁷ | −0.177 | −748 | −764 | −779 | −761 | −730 | 1.96×10¹⁵ |
| 300 | 3×10¹⁷ | −0.148 | −654 | −669 | −685 | −666 | −636 | 5.88×10¹⁵ |
| 300 | 10¹⁸ | −0.117 | −550 | −565 | −581 | −562 | −532 | 1.96×10¹⁶ |
| 300 | 3×10¹⁸ | −0.088 | −455 | −471 | −487 | −468 | −437 | 5.86×10¹⁶ |
| 300 | 10¹⁹ | −0.056 | −351 | −367 | −384 | −364 | −334 | 1.94×10¹⁷ |
| 300 | 3×10¹⁹ | −0.026 | −256 | −273 | −293 | −270 | −239 | 5.75×10¹⁷ |
| 300 | 10²⁰ | +0.013 | −153 | −170 | −200 | −168 | −136 | 1.81×10¹⁸ |
| 300 | 3×10²⁰ | +0.062 | −63 | −80 | −132 | −80 | −42 | 4.46×10¹⁸ |
| 300 | 10²¹ | +0.143 | +9 | +24 | −47 | +13 | +48 | 6.60×10¹⁸ |
| 600 | 10¹⁷ | −0.406 | −811 | −815 | −870 | −818 | −787 | 1.24×10¹⁵ |
| 600 | 3×10¹⁷ | −0.350 | −716 | −721 | −776 | −723 | −692 | 3.72×10¹⁵ |
| 600 | 10¹⁸ | −0.287 | −612 | −617 | −672 | −619 | −589 | 1.24×10¹⁶ |
| 600 | 3×10¹⁸ | −0.230 | −517 | −522 | −577 | −525 | −494 | 3.71×10¹⁶ |
| 600 | 10¹⁹ | −0.168 | −414 | −418 | −474 | −421 | −390 | 1.23×10¹⁷ |
| 600 | 3×10¹⁹ | −0.109 | −319 | −324 | −380 | −326 | −295 | 3.63×10¹⁷ |
| 600 | 10²⁰ | −0.042 | −217 | −219 | −278 | −223 | −191 | 1.14×10¹⁸ |
| 600 | 3×10²⁰ | +0.028 | −127 | −123 | −189 | −129 | −95 | 2.89×10¹⁸ |
| 600 | 10²¹ | +0.133 | −59 | −19 | −95 | −36 | −6 | 5.34×10¹⁸ |
| 900 | 10¹⁷ | −0.652 | −769 | −810 | −732 | −794 | −774 | 9.24×10¹⁴ |
| 900 | 3×10¹⁷ | −0.571 | −754 | −749 | −793 | −754 | −726 | 2.56×10¹⁵ |
| 900 | 10¹⁸ | −0.478 | −661 | −650 | −712 | −658 | −628 | 8.43×10¹⁵ |
| 900 | 3×10¹⁸ | −0.393 | −567 | −556 | −619 | −564 | −534 | 2.52×10¹⁶ |
| 900 | 10¹⁹ | −0.299 | −464 | −452 | −515 | −460 | −431 | 8.37×10¹⁶ |
| 900 | 3×10¹⁹ | −0.213 | −370 | −357 | −421 | −366 | −336 | 2.48×10¹⁷ |
| 900 | 10²⁰ | −0.115 | −268 | −253 | −318 | −262 | −232 | 7.91×10¹⁷ |
| 900 | 3×10²⁰ | −0.019 | −179 | −159 | −225 | −169 | −139 | 2.09×10¹⁸ |
| 900 | 10²¹ | +0.114 | −103 | −62 | −128 | −80 | −52 | 4.68×10¹⁸ |

With four different tenths of the k-points left out of the fit, the mean S at 300 K and 10¹⁹ electrons per cm³ is −363.8, −363.4, −363.5 and −363.6.

### Limits

The error bar on a Seebeck coefficient from the bands alone is its largest change when a tenth of the k-points is left out of the fit. That covers the sampling alone, and not the functional or the model. Along [−1 −1 1] and (0.79, −0.55, 0.27) the holes' mass is over 3, so their motion that way would be by hopping, and band transport's values along it aren't to be believed. Along [0 −1 2] the electrons' mass is over 3, so their motion that way would be by hopping, and band transport's values along it aren't to be believed. Spin–orbit coupling is left out of F1-12, though heavy elements make up much of a band edge in the run that relaxed the cell, so that side's mass is uncertain. No power factor is given. It would need the static permittivity and the elastic constants of this cell from DFT. The bands are taken as rigid, and as they are at 0 K. Whether the crystal can be doped so far, or survives these temperatures, isn't decided here.
